# Simulated properties of K2Na5Li19Cu4Ag2Cl32, polymorph F2 (part 1 of 7)

The nominal charges in K2Na5Li19Cu4Ag2Cl32 are K +1, Na +1, Li +1, Cu +1, Ag +1 and Cl -1. A structure search gave the polymorphs and their orderings their names. “The learned potential” is the interatomic potential of that search. PET-MAD and PET-OMat are open learned potentials, and are named wherever they're used. These logs supplement a report on the compound, whose other calculations supply the inputs that aren't derived here.

F2-210, an ordering of polymorph F2, as relaxed in r²SCAN+rVV10 with no U, in fractional coordinates:
P1; a 9.771, b 10.372, c 13.228, α 67.9, β 78.3, γ 74.7
K 0.579 0.049 0.467
K 0.907 0.454 0.526
Na 0.196 0.700 0.394
Na 0.313 0.807 0.594
Na 0.165 0.192 0.400
Na 0.057 0.558 0.724
Na 0.185 0.682 0.914
Li 0.067 0.083 0.195
Li 0.692 0.200 0.148
Li 0.320 0.316 0.088
Li 0.434 0.453 0.263
Li 0.937 0.435 0.032
Li 0.068 0.560 0.204
Li 0.687 0.690 0.148
Li 0.316 0.817 0.089
Li 0.944 0.939 0.028
Li 0.558 0.064 0.969
Li 0.436 0.420 0.797
Li 0.559 0.562 0.970
Li 0.185 0.187 0.903
Li 0.802 0.807 0.859
Li 0.807 0.302 0.857
Li 0.667 0.659 0.689
Li 0.686 0.174 0.686
Li 0.431 0.932 0.798
Li 0.056 0.057 0.731
Cu 0.436 0.987 0.244
Cu 0.770 0.337 0.319
Cu 0.530 0.581 0.444
Cu 0.915 0.924 0.582
Ag 0.817 0.817 0.336
Ag 0.312 0.308 0.589
Cl 0.439 0.680 0.792
Cl 0.187 0.943 0.910
Cl 0.054 0.812 0.736
Cl 0.317 0.569 0.093
Cl 0.676 0.918 0.689
Cl 0.438 0.175 0.794
Cl 0.296 0.056 0.612
Cl 0.557 0.812 0.975
Cl 0.926 0.148 0.556
Cl 0.672 0.408 0.700
Cl 0.585 0.342 0.467
Cl 0.807 0.050 0.861
Cl 0.197 0.447 0.386
Cl 0.943 0.740 0.525
Cl 0.830 0.553 0.304
Cl 0.049 0.294 0.738
Cl 0.453 0.679 0.268
Cl 0.251 0.942 0.379
Cl 0.066 0.826 0.201
Cl 0.314 0.551 0.598
Cl 0.669 0.944 0.161
Cl 0.447 0.216 0.259
Cl 0.312 0.065 0.083
Cl 0.599 0.739 0.494
Cl 0.934 0.189 0.027
Cl 0.688 0.448 0.137
Cl 0.558 0.307 0.976
Cl 0.838 0.107 0.312
Cl 0.193 0.423 0.908
Cl 0.927 0.693 0.031
Cl 0.804 0.559 0.853
Cl 0.084 0.323 0.190
K has 6 Cl at 2.90–3.07 Å; Na has 6 Cl at 2.62–3.01 Å; Li has 5 or 6 Cl at 2.37–2.90 Å (uncounted ones from 2.98); Cu has 4 Cl at 2.24–2.62 Å; Ag has 6 Cl at 2.56–2.96 Å.
By those neighbours, no two K share an anion; the Na polyhedra share corners and edges with one another and form chains; the Li polyhedra share corners and edges with one another and form sheets; the Cu polyhedra share corners with one another and form isolated groups; no two Ag share an anion. All the bonds between cations and anions together form a three-dimensional network.

A calculation below may use another cell or other axes, or relax the structure again.

## Charges and bonding of K2Na5Li19Cu4Ag2Cl32 in polymorph F2

Values are weighted means over 2 orderings of this polymorph, ordering F2-210 (P1) (75%) and ordering F2-1 (P1) (25%), which together stand for 100% of its weight at 300 K. Each one's share includes the orderings that it stands for, which have no DFT of their own.

Bader's analysis divides space at the surfaces across which the electron density has no gradient, so that each nucleus has a basin. The basins were found in the density of all electrons, rebuilt from the projector-augmented waves, with the weights of Yu and Trinkle in critic2. The smooth valence density was then added up in them, since a grid can't resolve the cusps at the nuclei.

### Ordering F2-210 (P1)

The cell has 64 atoms, and these vectors in Å, which fix the axes x, y and z and all fractional coordinates: a₁ = (9.7710, 0.0066, 0.0211); a₂ = (2.7346, 10.0054, 0.0007); a₃ = (2.6438, 4.4418, 12.1762). The density is that of r²SCAN+rVV10 in VASP at 600 eV, on a 2×2×2 mesh of k-points, and is tabulated on a grid of 180×180×240 points.

```
       N       E                     dE             d eps       ncg     rms          rms(c)
DAV:   1    -0.489449941753E+03   -0.48945E+03   -0.12218E+01  5320   0.133E+01    0.708E+00
DAV:   2    -0.489389212948E+03    0.60729E-01   -0.25025E+00  6264   0.108E+01    0.447E+00
DAV:   3    -0.489399827978E+03   -0.10615E-01   -0.54366E-01  7088   0.386E+00    0.297E+00
DAV:   4    -0.489402263824E+03   -0.24358E-02   -0.97754E-02  6904   0.173E+00    0.592E-01
DAV:   5    -0.489404673415E+03   -0.24096E-02   -0.56788E-02  6992   0.986E-01    0.463E-01
DAV:   6    -0.489404058001E+03    0.61541E-03   -0.71777E-03  7496   0.352E-01    0.324E-01
DAV:   7    -0.489403415938E+03    0.64206E-03   -0.18153E-03  6824   0.154E-01    0.217E-01
DAV:   8    -0.489402973948E+03    0.44199E-03   -0.13153E-03  6528   0.146E-01    0.839E-02
DAV:   9    -0.489402878654E+03    0.95294E-04   -0.30710E-04  5632   0.941E-02    0.792E-02
DAV:  10    -0.489402846793E+03    0.31860E-04   -0.13463E-04  5600   0.399E-02    0.556E-02
DAV:  11    -0.489402836280E+03    0.10513E-04   -0.31525E-05  3600   0.422E-02
   1 F= -.48940284E+03 E0= -.48940284E+03  d E =-.721644E-15
```

This is critic2's table, with the atoms in order of atomic number. Volumes are in bohr³, each of 0.14818 Å³. The last column has the valence electrons in each basin, and the columns cp, ncp and mult, which label the sites, aren't used. Nor are Pop and Lap, the sums of the whole density and its Laplacian, which the cusps spoil.

```
* Integrated atomic properties
# Integrable properties 1 to 4
# Id   cp   ncp   Name  Z   mult     Volume            Pop             Lap          electrons
  1    1    1      Li   3   --   2.56428500E+01  2.08523812E+00 -1.71555714E+00  2.08457666E+00
  2    2    2      Li   3   --   2.49120917E+01  2.08560039E+00 -1.49568889E+00  2.08586893E+00
  3    3    3      Li   3   --   2.44980215E+01  2.08803075E+00  1.11533139E+00  2.08806736E+00
  4    4    4      Li   3   --   2.49657260E+01  2.08858427E+00  1.46421420E+00  2.08864604E+00
  5    5    5      Li   3   --   2.57471950E+01  2.08250744E+00  9.35088868E-01  2.08271509E+00
  6    6    6      Li   3   --   2.52710113E+01  2.08641314E+00 -1.27684310E+00  2.08587747E+00
  7    7    7      Li   3   --   2.45030114E+01  2.08651324E+00 -1.11156247E+00  2.08671617E+00
  8    8    8      Li   3   --   2.52401834E+01  2.08503997E+00  5.35383279E-01  2.08464954E+00
  9    9    9      Li   3   --   2.58348786E+01  2.08345233E+00  2.43056895E+00  2.08336543E+00
  10   10   10     Li   3   --   2.51511388E+01  2.08449602E+00  1.14800318E+00  2.08494929E+00
  11   11   11     Li   3   --   2.52635792E+01  2.08511407E+00 -6.00715199E-01  2.08545318E+00
  12   12   12     Li   3   --   2.50172727E+01  2.08529566E+00  1.98528389E+00  2.08541621E+00
  13   13   13     Li   3   --   2.47188804E+01  2.08630819E+00 -2.59542781E+00  2.08660647E+00
  14   14   14     Li   3   --   2.47320390E+01  2.08599832E+00  1.56392579E-01  2.08623293E+00
  15   15   15     Li   3   --   2.45200671E+01  2.08776313E+00  1.11213049E+00  2.08812500E+00
  16   16   16     Li   3   --   2.60750240E+01  2.08766617E+00 -8.69364815E-01  2.08772770E+00
  17   17   17     Li   3   --   2.63011082E+01  2.08195817E+00 -1.28875423E+00  2.08226940E+00
  18   18   18     Li   3   --   2.52672950E+01  2.08428800E+00 -8.53046188E-01  2.08463313E+00
  19   19   19     Li   3   --   2.49579502E+01  2.08570020E+00 -3.22580128E+00  2.08580356E+00
  20   20   20     Na   11  --   5.79792782E+01  1.01159063E+01  1.78590947E+00  6.13295138E+00
  21   21   21     Na   11  --   5.98605529E+01  1.01189255E+01 -1.57049772E+00  6.12988907E+00
  22   22   22     Na   11  --   6.23924040E+01  1.00880328E+01  4.93810817E-01  6.12396331E+00
  23   23   23     Na   11  --   5.80718041E+01  1.00779287E+01  1.62135700E+00  6.13358509E+00
  24   24   24     Na   11  --   5.49949792E+01  1.00879440E+01  2.53213825E+00  6.14059417E+00
  25   25   25     Cl   17  --   2.08950034E+02  1.79566236E+01  7.38877079E-01  7.90028005E+00
  26   26   26     Cl   17  --   2.04700065E+02  1.79177743E+01 -4.32347580E-01  7.90581937E+00
  27   27   27     Cl   17  --   1.93475593E+02  1.78421857E+01  1.29253103E+00  7.83885253E+00
  28   28   28     Cl   17  --   2.03407907E+02  1.77460601E+01 -8.05061131E-01  7.90524179E+00
  29   29   29     Cl   17  --   1.97399434E+02  1.76352191E+01  1.75828134E+00  7.85420659E+00
  30   30   30     Cl   17  --   1.99451203E+02  1.77048981E+01  9.10559937E-01  7.88045869E+00
  31   31   31     Cl   17  --   2.02809064E+02  1.79291211E+01  3.09660878E+00  7.80234668E+00
  32   32   32     Cl   17  --   2.04402824E+02  1.81428541E+01 -3.70536308E+00  7.91350232E+00
  33   33   33     Cl   17  --   2.01204884E+02  1.75129914E+01  3.20257530E-01  7.79100909E+00
  34   34   34     Cl   17  --   1.99431821E+02  1.78310956E+01  6.22268857E-01  7.89152615E+00
  35   35   35     Cl   17  --   1.82308501E+02  1.75790350E+01 -4.05575723E+00  7.71596064E+00
  36   36   36     Cl   17  --   2.05872028E+02  1.77532342E+01 -4.89109629E-01  7.91488600E+00
  37   37   37     Cl   17  --   2.06065963E+02  1.75542398E+01 -1.15301642E+00  7.83741390E+00
  38   38   38     Cl   17  --   1.95896675E+02  1.85899875E+01 -3.51657443E+00  7.74274985E+00
  39   39   39     Cl   17  --   1.78140452E+02  1.75715265E+01 -4.71849194E+00  7.78125068E+00
  40   40   40     Cl   17  --   2.01156586E+02  1.89494091E+01  7.76479226E-01  7.85701228E+00
  41   41   41     Cl   17  --   1.86188733E+02  1.76197294E+01 -1.17954292E+00  7.82480322E+00
  42   42   42     Cl   17  --   2.05678821E+02  1.77290835E+01 -1.33276764E+00  7.78676672E+00
  43   43   43     Cl   17  --   2.05217051E+02  1.77441951E+01 -2.07826347E+00  7.84718894E+00
  44   44   44     Cl   17  --   1.91691062E+02  1.75271436E+01  4.67087609E+00  7.77545703E+00
  45   45   45     Cl   17  --   1.90406114E+02  1.77218113E+01  1.57041520E+00  7.77481155E+00
  46   46   46     Cl   17  --   1.94551107E+02  1.77060645E+01 -7.60473994E-01  7.85016422E+00
  47   47   47     Cl   17  --   1.91748198E+02  1.79779502E+01 -4.52422217E-01  7.86410806E+00
  48   48   48     Cl   17  --   1.87245637E+02  1.76654486E+01 -2.46527844E+00  7.74056375E+00
  49   49   49     Cl   17  --   2.06662319E+02  1.78813986E+01 -2.86849986E+00  7.91544022E+00
  50   50   50     Cl   17  --   1.87519405E+02  1.77611023E+01  6.55277788E-01  7.86389774E+00
  51   51   51     Cl   17  --   2.03700335E+02  1.76488517E+01  3.69683961E-01  7.91344279E+00
  52   52   52     Cl   17  --   1.89580443E+02  1.83563707E+01 -5.21729620E+00  7.77499398E+00
  53   53   53     Cl   17  --   2.08794212E+02  1.84405271E+01 -1.74474269E-01  7.89895846E+00
  54   54   54     Cl   17  --   2.06985698E+02  1.80712064E+01  1.37239593E-01  7.90577576E+00
  55   55   55     Cl   17  --   2.10266488E+02  1.76752420E+01 -1.15563915E+00  7.90684647E+00
  56   56   56     Cl   17  --   2.02055644E+02  1.83106468E+01  5.07744057E+00  7.89674690E+00
  57   57   57     K    19  --   1.27124725E+02  1.88140868E+01  6.55312016E+00  8.16898939E+00
  58   58   58     K    19  --   1.26171877E+02  1.84822922E+01  5.41755599E+00  8.16786536E+00
  59   59   59     Cu   29  --   9.44139699E+01  2.73173820E+01  5.74182846E-01  1.03670047E+01
  60   60   60     Cu   29  --   9.53692207E+01  2.72936831E+01  2.18689855E-01  1.03612215E+01
  61   61   61     Cu   29  --   9.43664968E+01  2.72938862E+01 -2.94982676E-01  1.03685241E+01
  62   62   62     Cu   29  --   9.92104994E+01  2.80373058E+01 -2.89951260E+00  1.03821424E+01
  63   63   63     Ag   47  --   1.34301088E+02  4.62398282E+01  1.02082087E+01  1.84116768E+01
  64   64   64     Ag   47  --   1.33496645E+02  4.48659746E+01 -5.92603324E+00  1.84114103E+01
------------------------------------------------------------------------------------------------
  Sum                            8.02933717E+03  9.00512171E+02  6.57074395E-12  4.15999999E+02
```

critic2 took 25.0 s, reading the grids included, with 16 threads (AMD EPYC).

The basins hold 416.000 of the cell's 416 valence electrons, and fill 1189.82 of its 1189.82 Å³. An atom's charge is the valence count that the calculation gives it, less the electrons N in its basin. Its radius is that of a sphere of the basin's volume.

| Site | Atoms | Fractional position | Valence | N | Charge (e) | Volume (Å³) | Radius (Å) |
| --- | --- | --- | --- | --- | --- | --- | --- |
| K1 | 1 | 0.579 0.049 0.467 | 9 | 8.169 | +0.831 | 18.84 | 1.65 |
| K2 | 1 | 0.907 0.454 0.526 | 9 | 8.168 | +0.832 | 18.70 | 1.65 |
| Na1 | 1 | 0.196 0.700 0.394 | 7 | 6.133 | +0.867 | 8.59 | 1.27 |
| Na2 | 1 | 0.313 0.807 0.594 | 7 | 6.130 | +0.870 | 8.87 | 1.28 |
| Na3 | 1 | 0.165 0.192 0.400 | 7 | 6.124 | +0.876 | 9.25 | 1.30 |
| Na4 | 1 | 0.057 0.558 0.724 | 7 | 6.134 | +0.866 | 8.61 | 1.27 |
| Na5 | 1 | 0.185 0.682 0.914 | 7 | 6.141 | +0.859 | 8.15 | 1.25 |
| Li1 | 1 | 0.067 0.083 0.195 | 3 | 2.085 | +0.915 | 3.80 | 0.97 |
| Li2 | 1 | 0.692 0.200 0.148 | 3 | 2.086 | +0.914 | 3.69 | 0.96 |
| Li3 | 1 | 0.320 0.316 0.088 | 3 | 2.088 | +0.912 | 3.63 | 0.95 |
| Li4 | 1 | 0.434 0.453 0.263 | 3 | 2.089 | +0.911 | 3.70 | 0.96 |
| Li5 | 1 | 0.937 0.435 0.032 | 3 | 2.083 | +0.917 | 3.82 | 0.97 |
| Li6 | 1 | 0.068 0.560 0.204 | 3 | 2.086 | +0.914 | 3.74 | 0.96 |
| Li7 | 1 | 0.687 0.690 0.148 | 3 | 2.087 | +0.913 | 3.63 | 0.95 |
| Li8 | 1 | 0.316 0.817 0.089 | 3 | 2.085 | +0.915 | 3.74 | 0.96 |
| Li9 | 1 | 0.944 0.939 0.028 | 3 | 2.083 | +0.917 | 3.83 | 0.97 |
| Li10 | 1 | 0.558 0.064 0.969 | 3 | 2.085 | +0.915 | 3.73 | 0.96 |
| Li11 | 1 | 0.436 0.420 0.797 | 3 | 2.086 | +0.914 | 3.74 | 0.96 |
| Li12 | 1 | 0.559 0.562 0.970 | 3 | 2.085 | +0.915 | 3.71 | 0.96 |
| Li13 | 1 | 0.185 0.187 0.903 | 3 | 2.087 | +0.913 | 3.66 | 0.96 |
| Li14 | 1 | 0.802 0.807 0.859 | 3 | 2.086 | +0.914 | 3.66 | 0.96 |
| Li15 | 1 | 0.807 0.302 0.857 | 3 | 2.088 | +0.912 | 3.63 | 0.95 |
| Li16 | 1 | 0.667 0.659 0.689 | 3 | 2.088 | +0.912 | 3.86 | 0.97 |
| Li17 | 1 | 0.686 0.174 0.686 | 3 | 2.082 | +0.918 | 3.90 | 0.98 |
| Li18 | 1 | 0.431 0.932 0.798 | 3 | 2.085 | +0.915 | 3.74 | 0.96 |
| Li19 | 1 | 0.056 0.057 0.731 | 3 | 2.086 | +0.914 | 3.70 | 0.96 |
| Cu1 | 1 | 0.436 0.987 0.244 | 11 | 10.367 | +0.633 | 13.99 | 1.49 |
| Cu2 | 1 | 0.770 0.337 0.319 | 11 | 10.361 | +0.639 | 14.13 | 1.50 |
| Cu3 | 1 | 0.530 0.581 0.444 | 11 | 10.368 | +0.632 | 13.98 | 1.49 |
| Cu4 | 1 | 0.915 0.924 0.582 | 11 | 10.382 | +0.618 | 14.70 | 1.52 |
| Ag1 | 1 | 0.817 0.817 0.336 | 19 | 18.412 | +0.588 | 19.90 | 1.68 |
| Ag2 | 1 | 0.312 0.308 0.589 | 19 | 18.411 | +0.589 | 19.78 | 1.68 |
| Cl1 | 1 | 0.439 0.680 0.792 | 7 | 7.900 | -0.900 | 30.96 | 1.95 |
| Cl2 | 1 | 0.187 0.943 0.910 | 7 | 7.906 | -0.906 | 30.33 | 1.93 |
| Cl3 | 1 | 0.054 0.812 0.736 | 7 | 7.839 | -0.839 | 28.67 | 1.90 |
| Cl4 | 1 | 0.317 0.569 0.093 | 7 | 7.905 | -0.905 | 30.14 | 1.93 |
| Cl5 | 1 | 0.676 0.918 0.689 | 7 | 7.854 | -0.854 | 29.25 | 1.91 |
| Cl6 | 1 | 0.438 0.175 0.794 | 7 | 7.880 | -0.880 | 29.56 | 1.92 |
| Cl7 | 1 | 0.296 0.056 0.612 | 7 | 7.802 | -0.802 | 30.05 | 1.93 |
| Cl8 | 1 | 0.557 0.812 0.975 | 7 | 7.913 | -0.913 | 30.29 | 1.93 |
| Cl9 | 1 | 0.926 0.148 0.556 | 7 | 7.791 | -0.791 | 29.82 | 1.92 |
| Cl10 | 1 | 0.672 0.408 0.700 | 7 | 7.891 | -0.891 | 29.55 | 1.92 |
| Cl11 | 1 | 0.585 0.342 0.467 | 7 | 7.716 | -0.716 | 27.02 | 1.86 |
| Cl12 | 1 | 0.807 0.050 0.861 | 7 | 7.915 | -0.915 | 30.51 | 1.94 |
| Cl13 | 1 | 0.197 0.447 0.386 | 7 | 7.837 | -0.837 | 30.54 | 1.94 |
| Cl14 | 1 | 0.943 0.740 0.525 | 7 | 7.743 | -0.743 | 29.03 | 1.91 |
| Cl15 | 1 | 0.830 0.553 0.304 | 7 | 7.781 | -0.781 | 26.40 | 1.85 |
| Cl16 | 1 | 0.049 0.294 0.738 | 7 | 7.857 | -0.857 | 29.81 | 1.92 |
| Cl17 | 1 | 0.453 0.679 0.268 | 7 | 7.825 | -0.825 | 27.59 | 1.87 |
| Cl18 | 1 | 0.251 0.942 0.379 | 7 | 7.787 | -0.787 | 30.48 | 1.94 |
| Cl19 | 1 | 0.066 0.826 0.201 | 7 | 7.847 | -0.847 | 30.41 | 1.94 |
| Cl20 | 1 | 0.314 0.551 0.598 | 7 | 7.776 | -0.776 | 28.41 | 1.89 |
| Cl21 | 1 | 0.669 0.944 0.161 | 7 | 7.775 | -0.775 | 28.22 | 1.89 |
| Cl22 | 1 | 0.447 0.216 0.260 | 7 | 7.850 | -0.850 | 28.83 | 1.90 |
| Cl23 | 1 | 0.312 0.065 0.083 | 7 | 7.864 | -0.864 | 28.41 | 1.89 |
| Cl24 | 1 | 0.599 0.739 0.494 | 7 | 7.741 | -0.741 | 27.75 | 1.88 |
| Cl25 | 1 | 0.934 0.189 0.027 | 7 | 7.915 | -0.915 | 30.62 | 1.94 |
| Cl26 | 1 | 0.688 0.448 0.137 | 7 | 7.864 | -0.864 | 27.79 | 1.88 |
| Cl27 | 1 | 0.558 0.307 0.976 | 7 | 7.913 | -0.913 | 30.19 | 1.93 |
| Cl28 | 1 | 0.838 0.107 0.312 | 7 | 7.775 | -0.775 | 28.09 | 1.89 |
| Cl29 | 1 | 0.193 0.423 0.908 | 7 | 7.899 | -0.899 | 30.94 | 1.95 |
| Cl30 | 1 | 0.927 0.693 0.030 | 7 | 7.906 | -0.906 | 30.67 | 1.94 |
| Cl31 | 1 | 0.804 0.559 0.853 | 7 | 7.907 | -0.907 | 31.16 | 1.95 |
| Cl32 | 1 | 0.084 0.323 0.190 | 7 | 7.897 | -0.897 | 29.94 | 1.93 |

For an error bar the charges were found again in r²SCAN with lighter settings: 500 eV, a 2×2×1 mesh, a grid of 144×144×192 points and no rVV10.

```
* Integrated atomic properties
# Integrable properties 1 to 4
# Id   cp   ncp   Name  Z   mult     Volume            Pop             Lap          electrons
  1    1    1      Li   3   --   2.58777917E+01  2.08470358E+00 -6.43686495E-01  2.08499191E+00
  2    2    2      Li   3   --   2.51523743E+01  2.08588942E+00 -1.95430156E+00  2.08649891E+00
  3    3    3      Li   3   --   2.47207501E+01  2.08848000E+00 -1.54950846E-01  2.08870496E+00
  4    4    4      Li   3   --   2.52108766E+01  2.08849943E+00 -7.60592157E-01  2.08929760E+00
  5    5    5      Li   3   --   2.60118452E+01  2.08397539E+00  1.07600020E+00  2.08336504E+00
  6    6    6      Li   3   --   2.55357471E+01  2.08644855E+00 -1.15686157E+00  2.08662240E+00
  7    7    7      Li   3   --   2.47262774E+01  2.08688387E+00 -1.37422105E+00  2.08726295E+00
  8    8    8      Li   3   --   2.54838805E+01  2.08459727E+00 -1.10905184E+00  2.08518955E+00
  9    9    9      Li   3   --   2.60706232E+01  2.08370197E+00  1.77710972E+00  2.08370998E+00
  10   10   10     Li   3   --   2.53893271E+01  2.08540010E+00  2.00784666E+00  2.08550982E+00
  11   11   11     Li   3   --   2.55253933E+01  2.08594745E+00 -1.41734104E+00  2.08626999E+00
  12   12   12     Li   3   --   2.52520450E+01  2.08592199E+00  3.03961020E+00  2.08600174E+00
  13   13   13     Li   3   --   2.49498851E+01  2.08690789E+00 -3.64015856E+00  2.08717923E+00
  14   14   14     Li   3   --   2.49524219E+01  2.08656927E+00 -1.09969109E-01  2.08673476E+00
  15   15   15     Li   3   --   2.47472566E+01  2.08796299E+00  1.20286255E+00  2.08888073E+00
  16   16   16     Li   3   --   2.62929227E+01  2.08887482E+00 -1.24455283E+00  2.08816434E+00
  17   17   17     Li   3   --   2.65588444E+01  2.08307971E+00 -1.82479514E+00  2.08274402E+00
  18   18   18     Li   3   --   2.55221078E+01  2.08618929E+00  1.19822449E+00  2.08530158E+00
  19   19   19     Li   3   --   2.51860290E+01  2.08584198E+00 -2.72776644E+00  2.08613761E+00
  20   20   20     Na   11  --   5.81429997E+01  1.00797029E+01  2.33796233E+00  6.13244331E+00
  21   21   21     Na   11  --   6.00174847E+01  1.03618283E+01  3.21488233E+00  6.12925942E+00
  22   22   22     Na   11  --   6.25700162E+01  1.00556641E+01  1.34492510E+00  6.12333774E+00
  23   23   23     Na   11  --   5.82334504E+01  1.00694722E+01  4.14958708E+00  6.13317997E+00
  24   24   24     Na   11  --   5.51414863E+01  1.00487026E+01  4.43467321E+00  6.14037440E+00
  25   25   25     Cl   17  --   2.08728547E+02  1.92066901E+01 -3.58260589E-01  7.89992534E+00
  26   26   26     Cl   17  --   2.04470340E+02  1.78294247E+01 -4.98964177E-01  7.90563886E+00
  27   27   27     Cl   17  --   1.93361069E+02  1.82856050E+01 -1.60775819E+00  7.83924202E+00
  28   28   28     Cl   17  --   2.03194545E+02  1.77766641E+01  3.14508950E-01  7.90503439E+00
  29   29   29     Cl   17  --   1.97278693E+02  1.74285643E+01  2.60200565E+00  7.85484069E+00
  30   30   30     Cl   17  --   1.99229509E+02  1.76395494E+01  3.03414103E-01  7.88007551E+00
  31   31   31     Cl   17  --   2.02620352E+02  1.74515930E+01 -5.71509664E+00  7.80261538E+00
  32   32   32     Cl   17  --   2.04186390E+02  1.89657117E+01 -6.36804064E+00  7.91342840E+00
  33   33   33     Cl   17  --   2.01071020E+02  1.75942007E+01  3.87994508E+00  7.79067858E+00
  34   34   34     Cl   17  --   1.99292271E+02  1.76839725E+01  1.50915144E+00  7.89178198E+00
  35   35   35     Cl   17  --   1.82234632E+02  1.76669237E+01 -9.17371061E-01  7.71603512E+00
  36   36   36     Cl   17  --   2.05657602E+02  1.76317978E+01  6.48297064E-01  7.91494012E+00
  37   37   37     Cl   17  --   2.05872421E+02  1.75212343E+01 -3.48767590E+00  7.83701088E+00
  38   38   38     Cl   17  --   1.95811261E+02  1.75322646E+01 -3.05880331E+00  7.74236506E+00
  39   39   39     Cl   17  --   1.78074952E+02  1.72366912E+01  3.11870690E+00  7.78151300E+00
  40   40   40     Cl   17  --   2.01003658E+02  1.77415640E+01 -5.65592204E-01  7.85706568E+00
  41   41   41     Cl   17  --   1.86038064E+02  1.74332207E+01  3.30985413E+00  7.82467280E+00
  42   42   42     Cl   17  --   2.05548180E+02  1.75923875E+01 -1.04087527E+00  7.78621894E+00
  43   43   43     Cl   17  --   2.04975317E+02  1.74938631E+01 -6.60008801E-02  7.84663521E+00
  44   44   44     Cl   17  --   1.91550496E+02  1.77342872E+01 -2.21388800E+00  7.77630501E+00
  45   45   45     Cl   17  --   1.90229048E+02  1.83827925E+01  2.39940712E+00  7.77447382E+00
  46   46   46     Cl   17  --   1.94409696E+02  1.79929036E+01  1.19061216E+01  7.85083965E+00
  47   47   47     Cl   17  --   1.91580309E+02  1.81404510E+01  2.46267984E+00  7.86436911E+00
  48   48   48     Cl   17  --   1.87131469E+02  1.74214193E+01  5.02386091E-01  7.74031111E+00
  49   49   49     Cl   17  --   2.06449757E+02  1.76237371E+01 -2.24810352E+00  7.91548427E+00
  50   50   50     Cl   17  --   1.87343338E+02  1.75744000E+01 -3.00259448E-02  7.86426321E+00
  51   51   51     Cl   17  --   2.03474861E+02  1.74474138E+01  5.58246725E-01  7.91346156E+00
  52   52   52     Cl   17  --   1.89522989E+02  1.76747716E+01  3.02973422E+00  7.77536807E+00
  53   53   53     Cl   17  --   2.08569801E+02  1.79314734E+01 -8.03219056E-02  7.89880097E+00
  54   54   54     Cl   17  --   2.06783966E+02  1.77621190E+01 -4.83124522E-01  7.90573540E+00
  55   55   55     Cl   17  --   2.10075020E+02  1.75942383E+01 -1.25548045E+00  7.90694549E+00
  56   56   56     Cl   17  --   2.01850061E+02  1.76276670E+01  2.00441528E+00  7.89646943E+00
  57   57   57     K    19  --   1.27167701E+02  1.77704433E+01 -1.58514483E+00  8.16695370E+00
  58   58   58     K    19  --   1.26211307E+02  1.77060350E+01  3.77868362E-01  8.16601289E+00
  59   59   59     Cu   29  --   9.43703965E+01  3.03556297E+01 -1.41009159E+01  1.03660364E+01
  60   60   60     Cu   29  --   9.53227959E+01  2.71811137E+01  1.96274201E-01  1.03598996E+01
  61   61   61     Cu   29  --   9.43437621E+01  2.72845170E+01  1.76724629E+00  1.03677961E+01
  62   62   62     Cu   29  --   9.91561745E+01  2.88726830E+01 -8.42524299E-01  1.03815920E+01
  63   63   63     Ag   47  --   1.34345647E+02  4.46525295E+01 -6.89914331E+00  1.84112289E+01
  64   64   64     Ag   47  --   1.33527909E+02  4.52391908E+01  4.86741330E+00  1.84107746E+01
------------------------------------------------------------------------------------------------
  Sum                            8.02933717E+03  8.97932983E+02 -8.15347789E-12  4.16000001E+02
```

critic2 took 12.1 s, reading the grids included, with 16 threads (AMD EPYC).

Then they were found with those settings in the hybrid HSE06.

```
       N       E                     dE             d eps       ncg     rms          rms(c)
DAV:   1    -0.288677162641E+03   -0.28868E+03   -0.52294E+00  2784   0.139E+01    0.428E+00
DAV:   2    -0.288755230832E+03   -0.78068E-01   -0.93643E-01  2544   0.508E+00    0.462E+00
DAV:   3    -0.288759517225E+03   -0.42864E-02   -0.12578E-01  2624   0.148E+00    0.376E+00
DAV:   4    -0.288755977778E+03    0.35394E-02   -0.14104E-02  1984   0.704E-01    0.286E+00
DAV:   5    -0.288754459436E+03    0.15183E-02   -0.48292E-03  1640   0.425E-01    0.217E+00
DAV:   6    -0.288753896451E+03    0.56299E-03   -0.26119E-03  1376   0.225E-01    0.165E+00
DAV:   7    -0.288753568057E+03    0.32839E-03   -0.69602E-04  1088   0.146E-01    0.124E+00
DAV:   8    -0.288753377748E+03    0.19031E-03   -0.46541E-04  1088   0.122E-01    0.933E-01
DAV:   9    -0.288753277266E+03    0.10048E-03   -0.37385E-04  1088   0.110E-01    0.704E-01
DAV:  10    -0.288753230541E+03    0.46725E-04   -0.34179E-04  1064   0.943E-02    0.530E-01
DAV:  11    -0.288753210215E+03    0.20326E-04   -0.26386E-04  1016   0.894E-02    0.401E-01
DAV:  12    -0.288753205516E+03    0.46988E-05   -0.23234E-04   992   0.700E-02    0.302E-01
DAV:  13    -0.288753205973E+03   -0.45641E-06   -0.16420E-04   992   0.667E-02    0.228E-01
DAV:  14    -0.288753208773E+03   -0.28003E-05   -0.13415E-04   992   0.514E-02
   1 F= -.28875321E+03 E0= -.28875321E+03  d E =-.349225E-31
```

```
* Integrated atomic properties
# Integrable properties 1 to 4
# Id   cp   ncp   Name  Z   mult     Volume            Pop             Lap          electrons
  1    1    1      Li   3   --   2.62912299E+01  2.09060018E+00 -3.54114380E-01  2.09069414E+00
  2    2    2      Li   3   --   2.55514788E+01  2.09207368E+00 -1.70753886E+00  2.09241998E+00
  3    3    3      Li   3   --   2.50973894E+01  2.09443832E+00  3.13646728E-01  2.09442717E+00
  4    4    4      Li   3   --   2.55797238E+01  2.09385494E+00 -4.47415631E-01  2.09450236E+00
  5    5    5      Li   3   --   2.64509525E+01  2.09001585E+00  1.44014505E+00  2.08914757E+00
  6    6    6      Li   3   --   2.59301724E+01  2.09234363E+00 -1.46385399E+00  2.09233419E+00
  7    7    7      Li   3   --   2.51054500E+01  2.09296634E+00 -1.10337114E+00  2.09310748E+00
  8    8    8      Li   3   --   2.58917551E+01  2.09055738E+00 -1.29676287E+00  2.09091120E+00
  9    9    9      Li   3   --   2.65033604E+01  2.08972574E+00  1.32065728E+00  2.08946188E+00
  10   10   10     Li   3   --   2.58055369E+01  2.09149638E+00  1.48310868E+00  2.09130777E+00
  11   11   11     Li   3   --   2.59133026E+01  2.09166364E+00 -1.48507786E+00  2.09177460E+00
  12   12   12     Li   3   --   2.56596110E+01  2.09201385E+00  3.59642080E+00  2.09181686E+00
  13   13   13     Li   3   --   2.53378666E+01  2.09295967E+00 -3.49303207E+00  2.09298281E+00
  14   14   14     Li   3   --   2.53472512E+01  2.09276695E+00 -2.10693995E-01  2.09266440E+00
  15   15   15     Li   3   --   2.51177892E+01  2.09392139E+00  1.35575581E+00  2.09455347E+00
  16   16   16     Li   3   --   2.66898982E+01  2.09417477E+00 -1.44693970E+00  2.09330845E+00
  17   17   17     Li   3   --   2.70002063E+01  2.08890011E+00 -1.56298230E+00  2.08834692E+00
  18   18   18     Li   3   --   2.59317139E+01  2.09226913E+00  1.37386086E+00  2.09115788E+00
  19   19   19     Li   3   --   2.55903757E+01  2.09210770E+00 -2.75830343E+00  2.09221502E+00
  20   20   20     Na   11  --   5.84329714E+01  1.00824495E+01  2.33657136E+00  6.13552915E+00
  21   21   21     Na   11  --   6.03324384E+01  1.03644443E+01  3.01938558E+00  6.13218693E+00
  22   22   22     Na   11  --   6.29393892E+01  1.00583359E+01  1.28100479E+00  6.12637181E+00
  23   23   23     Na   11  --   5.85074901E+01  1.00722243E+01  4.23728470E+00  6.13598612E+00
  24   24   24     Na   11  --   5.53772680E+01  1.00517181E+01  4.43218872E+00  6.14322476E+00
  25   25   25     Cl   17  --   2.08370143E+02  1.92017098E+01 -8.01236632E-01  7.89482706E+00
  26   26   26     Cl   17  --   2.04067662E+02  1.78239607E+01 -6.90089086E-01  7.89934707E+00
  27   27   27     Cl   17  --   1.93225197E+02  1.82785908E+01 -1.33261146E+00  7.83283571E+00
  28   28   28     Cl   17  --   2.02790321E+02  1.77710127E+01  2.83894786E-01  7.89877322E+00
  29   29   29     Cl   17  --   1.97117855E+02  1.74224095E+01  2.33523835E+00  7.84881223E+00
  30   30   30     Cl   17  --   1.98934605E+02  1.76348195E+01  6.51787157E-01  7.87463728E+00
  31   31   31     Cl   17  --   2.02434317E+02  1.74475768E+01 -5.59193706E+00  7.79977460E+00
  32   32   32     Cl   17  --   2.03746187E+02  1.89599830E+01 -6.33993681E+00  7.90630898E+00
  33   33   33     Cl   17  --   2.01290612E+02  1.75890800E+01  3.21018878E+00  7.78640316E+00
  34   34   34     Cl   17  --   1.99058696E+02  1.76786100E+01  1.67234049E+00  7.88626511E+00
  35   35   35     Cl   17  --   1.82498185E+02  1.76611239E+01 -9.18722664E-01  7.71067943E+00
  36   36   36     Cl   17  --   2.05214364E+02  1.76260956E+01  6.65066015E-01  7.90777372E+00
  37   37   37     Cl   17  --   2.05800552E+02  1.75179562E+01 -3.36069100E+00  7.83523823E+00
  38   38   38     Cl   17  --   1.95913543E+02  1.75271860E+01 -2.88144461E+00  7.73868741E+00
  39   39   39     Cl   17  --   1.78306269E+02  1.72329209E+01  3.14675786E+00  7.77810181E+00
  40   40   40     Cl   17  --   2.00807837E+02  1.77379788E+01 -9.19926372E-01  7.85357431E+00
  41   41   41     Cl   17  --   1.86100696E+02  1.74260895E+01  3.04925067E+00  7.81798085E+00
  42   42   42     Cl   17  --   2.05860783E+02  1.75868562E+01 -1.17767397E+00  7.78247801E+00
  43   43   43     Cl   17  --   2.04726143E+02  1.74897112E+01 -5.56030308E-02  7.84281879E+00
  44   44   44     Cl   17  --   1.91572408E+02  1.77295071E+01 -1.73511323E+00  7.77275964E+00
  45   45   45     Cl   17  --   1.90162022E+02  1.83770027E+01  1.87172505E+00  7.76820054E+00
  46   46   46     Cl   17  --   1.94354481E+02  1.79866291E+01  1.18573299E+01  7.84496431E+00
  47   47   47     Cl   17  --   1.91303115E+02  1.81324562E+01  2.18000983E+00  7.85570751E+00
  48   48   48     Cl   17  --   1.87379469E+02  1.74164916E+01  5.31250375E-01  7.73655122E+00
  49   49   49     Cl   17  --   2.05996964E+02  1.76179356E+01 -1.97826806E+00  7.90831542E+00
  50   50   50     Cl   17  --   1.87105611E+02  1.75672789E+01  7.71532672E-03  7.85622063E+00
  51   51   51     Cl   17  --   2.03063926E+02  1.74419072E+01  5.48290206E-01  7.90639889E+00
  52   52   52     Cl   17  --   1.89886836E+02  1.76717374E+01  2.86762112E+00  7.77280172E+00
  53   53   53     Cl   17  --   2.08210795E+02  1.79264458E+01 -1.15344789E-01  7.89327978E+00
  54   54   54     Cl   17  --   2.06375770E+02  1.77567426E+01 -6.31747310E-01  7.89947775E+00
  55   55   55     Cl   17  --   2.09694655E+02  1.75891389E+01 -1.35184750E+00  7.90091415E+00
  56   56   56     Cl   17  --   2.01699200E+02  1.76223615E+01  2.08626494E+00  7.89125546E+00
  57   57   57     K    19  --   1.27508233E+02  1.77674735E+01 -1.59970884E+00  8.16500783E+00
  58   58   58     K    19  --   1.26457636E+02  1.77042527E+01  3.89875906E-01  8.16506370E+00
  59   59   59     Cu   29  --   9.34608366E+01  3.03698391E+01 -1.40419231E+01  1.03803639E+01
  60   60   60     Cu   29  --   9.43610845E+01  2.71957642E+01  7.19640144E-02  1.03746584E+01
  61   61   61     Cu   29  --   9.35037344E+01  2.72983526E+01  1.75247147E+00  1.03820767E+01
  62   62   62     Cu   29  --   9.79927463E+01  2.88878499E+01 -2.42981789E-01  1.03969184E+01
  63   63   63     Ag   47  --   1.33647710E+02  4.46451995E+01 -6.80179321E+00  1.84044826E+01
  64   64   64     Ag   47  --   1.32951344E+02  4.52367455E+01  4.52961415E+00  1.84088328E+01
------------------------------------------------------------------------------------------------
  Sum                            8.02933717E+03  8.97932804E+02  5.41255929E-12  4.16000001E+02
```

The error bar is the root of the sum of the squares of the two changes in each element's mean. It covers the settings and the choice between these two functionals, and not the choice of how to divide space.

| Element | First run (e) | Lighter settings (e) | HSE06 (e) | ± |
| --- | --- | --- | --- | --- |
| K | +0.832 | +0.833 | +0.835 | 0.002 |
| Na | +0.868 | +0.868 | +0.865 | 0.003 |
| Li | +0.914 | +0.914 | +0.908 | 0.006 |
| Cu | +0.630 | +0.631 | +0.616 | 0.015 |
| Ag | +0.588 | +0.589 | +0.593 | 0.004 |
| Cl | -0.846 | -0.846 | -0.841 | 0.005 |

Hirshfeld's rule divides space otherwise. It shares the density at each point among the atoms in proportion to their free, neutral densities, and usually gives smaller charges. Here it was applied to the smooth valence density of the first run.

```
* Integrated atomic properties
# Integrable properties 1 to 4
# Id   cp   ncp   Name  Z   mult     Volume            Pop             Lap          electrons
  1    1    1      Li   3   --   9.45388782E+01  2.89189120E+00  1.82930075E+00  2.87663583E+00
  2    2    2      Li   3   --   8.75210205E+01  2.90134903E+00  1.83733413E+00  2.88670739E+00
  3    3    3      Li   3   --   8.56125594E+01  2.89637660E+00  1.79557412E+00  2.88105717E+00
  4    4    4      Li   3   --   8.88137081E+01  2.90154156E+00  1.83347979E+00  2.88530737E+00
  5    5    5      Li   3   --   9.04562789E+01  2.87906882E+00  1.78457153E+00  2.86575270E+00
  6    6    6      Li   3   --   9.13035358E+01  2.89437026E+00  1.82095749E+00  2.87883861E+00
  7    7    7      Li   3   --   8.62866755E+01  2.90534947E+00  1.85671204E+00  2.89033459E+00
  8    8    8      Li   3   --   8.96704104E+01  2.88731075E+00  1.79262358E+00  2.87283386E+00
  9    9    9      Li   3   --   9.23217636E+01  2.87856457E+00  1.77125833E+00  2.86551404E+00
  10   10   10     Li   3   --   8.79232069E+01  2.88632923E+00  1.77348162E+00  2.87337913E+00
  11   11   11     Li   3   --   9.09849840E+01  2.88774264E+00  1.79551110E+00  2.87362498E+00
  12   12   12     Li   3   --   8.76630342E+01  2.88237497E+00  1.75145088E+00  2.86903451E+00
  13   13   13     Li   3   --   8.76570962E+01  2.89146841E+00  1.78137076E+00  2.87778225E+00
  14   14   14     Li   3   --   8.73731767E+01  2.89197169E+00  1.79355648E+00  2.87745489E+00
  15   15   15     Li   3   --   8.76781529E+01  2.89105242E+00  1.74706974E+00  2.87720183E+00
  16   16   16     Li   3   --   9.54432706E+01  2.88256054E+00  1.77629883E+00  2.86733031E+00
  17   17   17     Li   3   --   9.55904691E+01  2.88419333E+00  1.81408021E+00  2.87067930E+00
  18   18   18     Li   3   --   9.08696964E+01  2.88683375E+00  1.78940846E+00  2.87321127E+00
  19   19   19     Li   3   --   8.98856062E+01  2.89649876E+00  1.83573724E+00  2.88130046E+00
  20   20   20     Na   11  --   1.22157888E+02  1.08246076E+01  1.43513252E+00  6.83773042E+00
  21   21   21     Na   11  --   1.26014352E+02  1.08090189E+01  1.37868794E+00  6.81638260E+00
  22   22   22     Na   11  --   1.32387782E+02  1.07755425E+01  1.39336697E+00  6.80859741E+00
  23   23   23     Na   11  --   1.21456468E+02  1.07658659E+01  1.32140706E+00  6.81914034E+00
  24   24   24     Na   11  --   1.13568391E+02  1.07700857E+01  1.19309184E+00  6.82248668E+00
  25   25   25     Cl   17  --   1.45079004E+02  1.71980320E+01 -1.59097336E+00  7.15252346E+00
  26   26   26     Cl   17  --   1.43158871E+02  1.71470757E+01 -1.64110005E+00  7.14679028E+00
  27   27   27     Cl   17  --   1.38995165E+02  1.71514535E+01 -1.30470114E+00  7.15395172E+00
  28   28   28     Cl   17  --   1.42191773E+02  1.69717283E+01 -1.63893690E+00  7.14283326E+00
  29   29   29     Cl   17  --   1.40974734E+02  1.69296109E+01 -1.43520423E+00  7.15711104E+00
  30   30   30     Cl   17  --   1.41386055E+02  1.69643056E+01 -1.56931246E+00  7.15164586E+00
  31   31   31     Cl   17  --   1.45054487E+02  1.72859727E+01 -1.27931652E+00  7.16640998E+00
  32   32   32     Cl   17  --   1.42763538E+02  1.73564156E+01 -1.70528173E+00  7.13977682E+00
  33   33   33     Cl   17  --   1.45273531E+02  1.68751144E+01 -1.15751239E+00  7.15748942E+00
  34   34   34     Cl   17  --   1.44315983E+02  1.71288461E+01 -1.47771240E+00  7.20170562E+00
  35   35   35     Cl   17  --   1.35622437E+02  1.69895932E+01 -9.59279683E-01  7.12773559E+00
  36   36   36     Cl   17  --   1.43053332E+02  1.69624739E+01 -1.71377847E+00  7.13691933E+00
  37   37   37     Cl   17  --   1.46949500E+02  1.68987478E+01 -1.33347067E+00  7.18917548E+00
  38   38   38     Cl   17  --   1.41738449E+02  1.79915290E+01 -1.01821923E+00  7.14667039E+00
  39   39   39     Cl   17  --   1.35456460E+02  1.69660469E+01 -1.12852842E+00  7.18213770E+00
  40   40   40     Cl   17  --   1.43942497E+02  1.82614261E+01 -1.43659871E+00  7.17860124E+00
  41   41   41     Cl   17  --   1.37186668E+02  1.69460545E+01 -1.26121811E+00  7.15800718E+00
  42   42   42     Cl   17  --   1.47572847E+02  1.71102143E+01 -1.07400864E+00  7.17023234E+00
  43   43   43     Cl   17  --   1.44364739E+02  1.70355599E+01 -1.47841123E+00  7.14775871E+00
  44   44   44     Cl   17  --   1.39653552E+02  1.69051376E+01 -1.14590574E+00  7.15774584E+00
  45   45   45     Cl   17  --   1.36998176E+02  1.70462475E+01 -1.26910538E+00  7.10512738E+00
  46   46   46     Cl   17  --   1.40830831E+02  1.70201175E+01 -1.37358874E+00  7.17260066E+00
  47   47   47     Cl   17  --   1.36872284E+02  1.72299221E+01 -1.50487084E+00  7.12576588E+00
  48   48   48     Cl   17  --   1.40019674E+02  1.70766399E+01 -1.02163759E+00  7.15529555E+00
  49   49   49     Cl   17  --   1.43643619E+02  1.70941263E+01 -1.70285410E+00  7.14095973E+00
  50   50   50     Cl   17  --   1.35207234E+02  1.70163300E+01 -1.49572482E+00  7.12940958E+00
  51   51   51     Cl   17  --   1.42112296E+02  1.68612470E+01 -1.70879339E+00  7.13855908E+00
  52   52   52     Cl   17  --   1.42146013E+02  1.77536411E+01 -1.11731892E+00  7.17767154E+00
  53   53   53     Cl   17  --   1.44974736E+02  1.76852396E+01 -1.58907510E+00  7.15382401E+00
  54   54   54     Cl   17  --   1.44078992E+02  1.73047028E+01 -1.63058566E+00  7.15059030E+00
  55   55   55     Cl   17  --   1.44701590E+02  1.68998104E+01 -1.66204950E+00  7.14259574E+00
  56   56   56     Cl   17  --   1.43711992E+02  1.75823309E+01 -1.52611616E+00  7.17982068E+00
  57   57   57     K    19  --   1.85802291E+02  1.94746267E+01  1.65591272E+00  8.82144979E+00
  58   58   58     K    19  --   1.84435969E+02  1.91312780E+01  1.60830175E+00  8.80980755E+00
  59   59   59     Cu   29  --   1.19498570E+02  2.77494734E+01  1.10951782E-01  1.08082962E+01
  60   60   60     Cu   29  --   1.20196285E+02  2.77226925E+01  1.42895690E-01  1.07992198E+01
  61   61   61     Cu   29  --   1.19350767E+02  2.77395351E+01  2.05385489E-01  1.08218724E+01
  62   62   62     Cu   29  --   1.23748927E+02  2.84607856E+01  2.57333289E-02  1.08147818E+01
  63   63   63     Ag   47  --   1.57160989E+02  4.65504934E+01  1.88453198E-01  1.87201879E+01
  64   64   64     Ag   47  --   1.55933908E+02  4.51756245E+01  1.12092879E-01  1.87186248E+01
------------------------------------------------------------------------------------------------
  Sum                            8.02933717E+03  9.00512171E+02  1.98551120E-10  4.15999999E+02
```

critic2 took 53.6 s, reading the grids included, with 16 threads (AMD EPYC).

| Element | Valence | Mean N | Hirshfeld charge (e) | Bader charge (e) |
| --- | --- | --- | --- | --- |
| K | 9 | 8.816 | +0.184 | +0.832 |
| Na | 7 | 6.821 | +0.179 | +0.868 |
| Li | 3 | 2.876 | +0.124 | +0.914 |
| Cu | 11 | 10.811 | +0.189 | +0.630 |
| Ag | 19 | 18.719 | +0.281 | +0.588 |
| Cl | 7 | 7.154 | -0.154 | -0.846 |

The nominal charges are oxidation states that were assumed with the composition, and not calculated, so they need not be this structure's. Against them the mean Bader charges are K +0.83 for +1 (83%), Na +0.87 for +1 (87%), Li +0.91 for +1 (91%), Cu +0.63 for +1 (63%), Ag +0.59 for +1 (59%) and Cl -0.85 for -1 (85%).

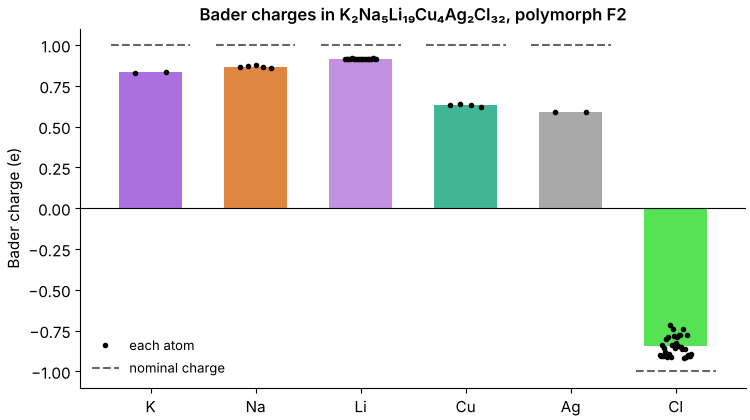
Ordering F2-210 (P1). The Bader charge of each atom (dots) and each element's mean (bars), with the assumed nominal charges (dashed).

Neighbours are pairs with no third atom in the sphere that they span, and within 1.2 times either atom's nearest distance, with each distance scaled by the two covalent radii. A contact with under a fifth of the density of the densest one between the same elements is left out, as is one whose line dips twice. Along each pair's straight line the density of all electrons was interpolated, and its least value found. That lies close to the bond critical point of an unbent bond. It is low where closed shells touch, and higher where electrons are shared. Its place divides the distance into two radii.

| Pair | Distance (Å) | In the cell | Least density (e/Å³) | First radius (Å) | Second radius (Å) |
| --- | --- | --- | --- | --- | --- |
| Cu4–Cl14 | 2.245 | 1 | 0.502 | 1.03 | 1.21 |
| Cu4–Cl9 | 2.248 | 1 | 0.501 | 1.03 | 1.21 |
| Cu3–Cl24 | 2.264 | 1 | 0.482 | 1.04 | 1.22 |
| Cu1–Cl18 | 2.283 | 1 | 0.466 | 1.05 | 1.23 |
| Cu3–Cl11 | 2.313 | 1 | 0.436 | 1.06 | 1.25 |
| Cu1–Cl21 | 2.322 | 1 | 0.426 | 1.04 | 1.28 |
| Cu2–Cl28 | 2.335 | 1 | 0.418 | 1.05 | 1.28 |
| Cu3–Cl17 | 2.355 | 1 | 0.399 | 1.08 | 1.27 |
| Cu2–Cl11 | 2.380 | 1 | 0.382 | 1.09 | 1.29 |
| Cu2–Cl15 | 2.393 | 1 | 0.368 | 1.08 | 1.32 |
| Cu4–Cl3 | 2.417 | 1 | 0.350 | 1.11 | 1.31 |
| Cu1–Cl23 | 2.428 | 1 | 0.342 | 1.12 | 1.31 |
| Cu2–Cl26 | 2.443 | 1 | 0.332 | 1.12 | 1.32 |
| Cu4–Cl5 | 2.474 | 1 | 0.311 | 1.14 | 1.34 |
| Cu1–Cl22 | 2.485 | 1 | 0.305 | 1.14 | 1.34 |
| Cu3–Cl20 | 2.615 | 1 | 0.237 | 1.20 | 1.41 |
| Ag2–Cl7 | 2.555 | 1 | 0.346 | 1.25 | 1.30 |
| Ag2–Cl20 | 2.573 | 1 | 0.333 | 1.26 | 1.31 |
| Ag1–Cl21 | 2.686 | 1 | 0.265 | 1.32 | 1.37 |
| Ag1–Cl19 | 2.707 | 1 | 0.254 | 1.33 | 1.38 |
| Ag1–Cl24 | 2.720 | 1 | 0.249 | 1.33 | 1.39 |
| Ag1–Cl14 | 2.762 | 1 | 0.229 | 1.35 | 1.41 |
| Ag2–Cl13 | 2.837 | 1 | 0.197 | 1.39 | 1.45 |
| Ag2–Cl11 | 2.856 | 1 | 0.188 | 1.40 | 1.46 |
| Ag1–Cl15 | 2.892 | 1 | 0.175 | 1.42 | 1.47 |
| Ag2–Cl6 | 2.893 | 1 | 0.174 | 1.42 | 1.48 |
| Ag2–Cl16 | 2.903 | 1 | 0.172 | 1.42 | 1.48 |
| Ag1–Cl28 | 2.958 | 1 | 0.153 | 1.45 | 1.51 |
| K2–Cl15 | 2.901 | 1 | 0.133 | 1.36 | 1.54 |
| K2–Cl10 | 2.905 | 1 | 0.132 | 1.37 | 1.54 |
| K1–Cl28 | 2.955 | 1 | 0.118 | 1.39 | 1.57 |
| K1–Cl22 | 2.973 | 1 | 0.114 | 1.40 | 1.58 |
| K1–Cl5 | 2.978 | 1 | 0.113 | 1.40 | 1.58 |
| K2–Cl9 | 3.009 | 1 | 0.101 | 1.41 | 1.59 |
| K1–Cl7 | 3.031 | 1 | 0.102 | 1.42 | 1.61 |
| K1–Cl11 | 3.052 | 1 | 0.093 | 1.43 | 1.62 |
| K1–Cl24 | 3.052 | 1 | 0.095 | 1.43 | 1.62 |
| K2–Cl13 | 3.054 | 1 | 0.097 | 1.44 | 1.62 |
| K2–Cl14 | 3.066 | 1 | 0.091 | 1.44 | 1.62 |
| K2–Cl16 | 3.067 | 1 | 0.094 | 1.44 | 1.63 |
| Na3–Cl18 | 2.615 | 1 | 0.127 | 1.07 | 1.54 |
| Na2–Cl20 | 2.631 | 1 | 0.119 | 1.08 | 1.55 |
| Na1–Cl18 | 2.633 | 1 | 0.120 | 1.08 | 1.55 |
| Na5–Cl3 | 2.633 | 1 | 0.118 | 1.08 | 1.55 |
| Na5–Cl4 | 2.637 | 1 | 0.118 | 1.08 | 1.56 |
| Na2–Cl7 | 2.646 | 1 | 0.115 | 1.08 | 1.56 |
| Na1–Cl13 | 2.665 | 1 | 0.112 | 1.09 | 1.57 |
| Na3–Cl13 | 2.667 | 1 | 0.112 | 1.09 | 1.57 |
| Na5–Cl30 | 2.675 | 1 | 0.108 | 1.10 | 1.58 |
| Na5–Cl1 | 2.675 | 1 | 0.107 | 1.10 | 1.58 |
| Na4–Cl3 | 2.690 | 1 | 0.105 | 1.10 | 1.59 |
| Na5–Cl29 | 2.693 | 1 | 0.104 | 1.10 | 1.59 |
| Na4–Cl16 | 2.694 | 1 | 0.104 | 1.10 | 1.59 |
| Na5–Cl2 | 2.694 | 1 | 0.103 | 1.10 | 1.59 |
| Na4–Cl31 | 2.710 | 1 | 0.100 | 1.11 | 1.60 |
| Na4–Cl20 | 2.714 | 1 | 0.100 | 1.11 | 1.60 |
| Na4–Cl29 | 2.726 | 1 | 0.097 | 1.12 | 1.61 |
| Na1–Cl17 | 2.728 | 1 | 0.096 | 1.12 | 1.61 |
| Na1–Cl14 | 2.741 | 1 | 0.094 | 1.12 | 1.62 |
| Na3–Cl32 | 2.767 | 1 | 0.088 | 1.13 | 1.63 |
| Na2–Cl18 | 2.773 | 1 | 0.088 | 1.14 | 1.64 |
| Na1–Cl19 | 2.777 | 1 | 0.085 | 1.14 | 1.64 |
| Na3–Cl9 | 2.800 | 1 | 0.082 | 1.15 | 1.65 |
| Na2–Cl1 | 2.813 | 1 | 0.079 | 1.15 | 1.66 |
| Na2–Cl3 | 2.824 | 1 | 0.077 | 1.16 | 1.67 |
| Na4–Cl14 | 2.839 | 1 | 0.075 | 1.16 | 1.68 |
| Na1–Cl20 | 2.860 | 1 | 0.072 | 1.17 | 1.69 |
| Na2–Cl24 | 2.872 | 1 | 0.070 | 1.18 | 1.69 |
| Na3–Cl7 | 2.999 | 1 | 0.052 | 1.20 | 1.80 |
| Na3–Cl22 | 3.010 | 1 | 0.051 | 1.20 | 1.81 |
| Li16–Cl1 | 2.368 | 1 | 0.123 | 0.81 | 1.56 |
| Li11–Cl10 | 2.399 | 1 | 0.115 | 0.82 | 1.58 |
| Li15–Cl10 | 2.422 | 1 | 0.111 | 0.80 | 1.62 |
| Li3–Cl32 | 2.425 | 1 | 0.110 | 0.80 | 1.62 |
| Li4–Cl17 | 2.430 | 1 | 0.109 | 0.80 | 1.63 |
| Li6–Cl15 | 2.438 | 1 | 0.106 | 0.80 | 1.63 |
| Li4–Cl22 | 2.446 | 1 | 0.101 | 0.83 | 1.61 |
| Li1–Cl28 | 2.465 | 1 | 0.098 | 0.81 | 1.65 |
| Li4–Cl4 | 2.467 | 1 | 0.095 | 0.84 | 1.63 |
| Li17–Cl10 | 2.475 | 1 | 0.095 | 0.82 | 1.66 |
| Li19–Cl16 | 2.477 | 1 | 0.094 | 0.84 | 1.63 |
| Li7–Cl15 | 2.478 | 1 | 0.094 | 0.82 | 1.66 |
| Li13–Cl2 | 2.491 | 1 | 0.090 | 0.85 | 1.64 |
| Li3–Cl27 | 2.495 | 1 | 0.090 | 0.85 | 1.65 |
| Li6–Cl32 | 2.499 | 1 | 0.088 | 0.82 | 1.67 |
| Li13–Cl29 | 2.500 | 1 | 0.088 | 0.85 | 1.65 |
| Li7–Cl17 | 2.505 | 1 | 0.087 | 0.83 | 1.68 |
| Li12–Cl26 | 2.505 | 1 | 0.086 | 0.85 | 1.65 |
| Li1–Cl32 | 2.506 | 1 | 0.087 | 0.83 | 1.68 |
| Li5–Cl32 | 2.508 | 1 | 0.088 | 0.83 | 1.68 |
| Li14–Cl5 | 2.511 | 1 | 0.087 | 0.83 | 1.68 |
| Li16–Cl31 | 2.511 | 1 | 0.087 | 0.83 | 1.68 |
| Li2–Cl26 | 2.513 | 1 | 0.085 | 0.85 | 1.66 |
| Li13–Cl16 | 2.520 | 1 | 0.085 | 0.83 | 1.69 |
| Li15–Cl25 | 2.521 | 1 | 0.084 | 0.86 | 1.66 |
| Li14–Cl30 | 2.522 | 1 | 0.084 | 0.83 | 1.69 |
| Li11–Cl29 | 2.524 | 1 | 0.084 | 0.83 | 1.69 |
| Li18–Cl6 | 2.524 | 1 | 0.084 | 0.83 | 1.69 |
| Li19–Cl3 | 2.524 | 1 | 0.083 | 0.86 | 1.67 |
| Li18–Cl5 | 2.529 | 1 | 0.082 | 0.86 | 1.67 |
| Li1–Cl25 | 2.530 | 1 | 0.081 | 0.83 | 1.70 |
| Li8–Cl8 | 2.530 | 1 | 0.082 | 0.83 | 1.70 |
| Li9–Cl19 | 2.533 | 1 | 0.082 | 0.84 | 1.70 |
| Li18–Cl2 | 2.534 | 1 | 0.081 | 0.84 | 1.70 |
| Li10–Cl6 | 2.536 | 1 | 0.082 | 0.84 | 1.70 |
| Li8–Cl23 | 2.537 | 1 | 0.081 | 0.84 | 1.70 |
| Li16–Cl10 | 2.537 | 1 | 0.082 | 0.84 | 1.70 |
| Li3–Cl22 | 2.540 | 1 | 0.081 | 0.84 | 1.70 |
| Li9–Cl12 | 2.540 | 1 | 0.080 | 0.84 | 1.70 |
| Li17–Cl12 | 2.540 | 1 | 0.080 | 0.84 | 1.70 |
| Li7–Cl30 | 2.541 | 1 | 0.080 | 0.84 | 1.70 |
| Li4–Cl13 | 2.544 | 1 | 0.080 | 0.84 | 1.70 |
| Li14–Cl12 | 2.544 | 1 | 0.080 | 0.84 | 1.70 |
| Li1–Cl23 | 2.545 | 1 | 0.079 | 0.84 | 1.71 |
| Li17–Cl6 | 2.545 | 1 | 0.080 | 0.84 | 1.71 |
| Li11–Cl6 | 2.546 | 1 | 0.078 | 0.84 | 1.71 |
| Li2–Cl22 | 2.547 | 1 | 0.080 | 0.84 | 1.71 |
| Li8–Cl4 | 2.548 | 1 | 0.079 | 0.84 | 1.71 |
| Li19–Cl7 | 2.551 | 1 | 0.078 | 0.84 | 1.71 |
| Li5–Cl26 | 2.553 | 1 | 0.078 | 0.84 | 1.71 |
| Li7–Cl26 | 2.561 | 1 | 0.075 | 0.87 | 1.69 |
| Li15–Cl16 | 2.561 | 1 | 0.077 | 0.85 | 1.72 |
| Li10–Cl12 | 2.562 | 1 | 0.076 | 0.85 | 1.72 |
| Li10–Cl27 | 2.565 | 1 | 0.076 | 0.85 | 1.72 |
| Li9–Cl25 | 2.566 | 1 | 0.076 | 0.85 | 1.72 |
| Li12–Cl31 | 2.568 | 1 | 0.075 | 0.85 | 1.72 |
| Li14–Cl8 | 2.568 | 1 | 0.074 | 0.85 | 1.72 |
| Li10–Cl23 | 2.569 | 1 | 0.074 | 0.85 | 1.72 |
| Li16–Cl24 | 2.569 | 1 | 0.078 | 0.85 | 1.72 |
| Li12–Cl1 | 2.570 | 1 | 0.075 | 0.85 | 1.72 |
| Li9–Cl2 | 2.572 | 1 | 0.074 | 0.85 | 1.72 |
| Li2–Cl28 | 2.573 | 1 | 0.077 | 0.85 | 1.72 |
| Li2–Cl25 | 2.574 | 1 | 0.074 | 0.85 | 1.72 |
| Li7–Cl8 | 2.576 | 1 | 0.073 | 0.85 | 1.73 |
| Li2–Cl27 | 2.577 | 1 | 0.073 | 0.85 | 1.73 |
| Li6–Cl4 | 2.577 | 1 | 0.074 | 0.85 | 1.73 |
| Li9–Cl30 | 2.578 | 1 | 0.074 | 0.85 | 1.73 |
| Li10–Cl8 | 2.586 | 1 | 0.072 | 0.85 | 1.73 |
| Li8–Cl19 | 2.589 | 1 | 0.071 | 0.85 | 1.73 |
| Li5–Cl25 | 2.590 | 1 | 0.071 | 0.85 | 1.74 |
| Li18–Cl8 | 2.590 | 1 | 0.071 | 0.85 | 1.74 |
| Li12–Cl4 | 2.594 | 1 | 0.070 | 0.86 | 1.74 |
| Li14–Cl31 | 2.596 | 1 | 0.070 | 0.86 | 1.74 |
| Li13–Cl6 | 2.597 | 1 | 0.069 | 0.86 | 1.74 |
| Li11–Cl27 | 2.598 | 1 | 0.070 | 0.86 | 1.74 |
| Li15–Cl12 | 2.598 | 1 | 0.069 | 0.88 | 1.71 |
| Li19–Cl9 | 2.603 | 1 | 0.071 | 0.86 | 1.74 |
| Li12–Cl8 | 2.611 | 1 | 0.068 | 0.86 | 1.75 |
| Li12–Cl27 | 2.615 | 1 | 0.067 | 0.86 | 1.75 |
| Li15–Cl27 | 2.621 | 1 | 0.066 | 0.86 | 1.76 |
| Li3–Cl29 | 2.622 | 1 | 0.066 | 0.87 | 1.76 |
| Li13–Cl23 | 2.622 | 1 | 0.065 | 0.87 | 1.76 |
| Li8–Cl2 | 2.624 | 1 | 0.066 | 0.87 | 1.76 |
| Li18–Cl1 | 2.625 | 1 | 0.066 | 0.87 | 1.76 |
| Li17–Cl9 | 2.628 | 1 | 0.066 | 0.87 | 1.76 |
| Li19–Cl2 | 2.633 | 1 | 0.064 | 0.87 | 1.76 |
| Li6–Cl30 | 2.634 | 1 | 0.064 | 0.87 | 1.76 |
| Li15–Cl31 | 2.636 | 1 | 0.063 | 0.87 | 1.77 |
| Li3–Cl4 | 2.640 | 1 | 0.063 | 0.87 | 1.77 |
| Li1–Cl19 | 2.646 | 1 | 0.063 | 0.87 | 1.77 |
| Li5–Cl30 | 2.647 | 1 | 0.062 | 0.87 | 1.77 |
| Li5–Cl31 | 2.648 | 1 | 0.062 | 0.87 | 1.77 |
| Li3–Cl23 | 2.652 | 1 | 0.061 | 0.90 | 1.75 |
| Li2–Cl21 | 2.661 | 1 | 0.060 | 0.88 | 1.78 |
| Li6–Cl13 | 2.662 | 1 | 0.061 | 0.88 | 1.78 |
| Li13–Cl25 | 2.664 | 1 | 0.059 | 0.88 | 1.78 |
| Li14–Cl3 | 2.665 | 1 | 0.059 | 0.88 | 1.79 |
| Li7–Cl21 | 2.666 | 1 | 0.059 | 0.88 | 1.79 |
| Li17–Cl5 | 2.667 | 1 | 0.060 | 0.88 | 1.79 |
| Li19–Cl12 | 2.673 | 1 | 0.058 | 0.88 | 1.79 |
| Li11–Cl1 | 2.682 | 1 | 0.057 | 0.89 | 1.80 |
| Li10–Cl21 | 2.687 | 1 | 0.056 | 0.89 | 1.80 |
| Li8–Cl17 | 2.689 | 1 | 0.055 | 0.89 | 1.80 |
| Li4–Cl26 | 2.694 | 1 | 0.056 | 0.89 | 1.80 |
| Li5–Cl29 | 2.697 | 1 | 0.055 | 0.89 | 1.81 |
| Li16–Cl5 | 2.709 | 1 | 0.054 | 0.89 | 1.82 |
| Li18–Cl7 | 2.731 | 1 | 0.051 | 0.90 | 1.83 |
| Li6–Cl19 | 2.737 | 1 | 0.050 | 0.90 | 1.83 |
| Li11–Cl20 | 2.813 | 1 | 0.042 | 0.93 | 1.88 |
| Li9–Cl21 | 2.901 | 1 | 0.033 | 0.99 | 1.91 |
| Li3–Cu1 | 3.282 | 1 | 0.039 | 1.02 | 2.26 |
| Li2–Cu2 | 3.379 | 1 | 0.047 | 1.01 | 2.37 |
| Na1–Cu3 | 3.287 | 1 | 0.039 | 1.31 | 1.97 |
| Na4–Cu4 | 3.570 | 1 | 0.043 | 1.32 | 2.25 |
| K1–Cu4 | 3.616 | 1 | 0.035 | 1.70 | 1.92 |
| K1–Cu2 | 3.642 | 1 | 0.043 | 1.68 | 1.97 |
| K2–Cu3 | 3.795 | 1 | 0.024 | 1.78 | 2.01 |
| K1–Cu1 | 3.820 | 1 | 0.031 | 1.76 | 2.06 |
| Na1–Na2 | 3.700 | 1 | 0.032 | 1.48 | 2.22 |
| K1–Ag1 | 3.568 | 1 | 0.037 | 1.68 | 1.89 |
| K2–Ag1 | 3.641 | 1 | 0.034 | 1.71 | 1.93 |
| K1–Ag2 | 3.809 | 1 | 0.032 | 1.75 | 2.06 |
| K2–Ag2 | 3.989 | 1 | 0.025 | 1.83 | 2.15 |
| Na1–Ag1 | 3.716 | 1 | 0.031 | 1.41 | 2.30 |
| Na3–Ag2 | 3.793 | 1 | 0.030 | 1.44 | 2.35 |
| K2–Li16 | 3.667 | 1 | 0.025 | 1.98 | 1.69 |
| K2–Li17 | 3.802 | 1 | 0.034 | 1.82 | 1.98 |
| K1–Na2 | 3.798 | 1 | 0.021 | 2.01 | 1.79 |
| K2–Na3 | 3.818 | 1 | 0.021 | 2.02 | 1.79 |
| K2–Na4 | 3.835 | 1 | 0.020 | 2.07 | 1.76 |
| K2–Na1 | 3.991 | 1 | 0.025 | 1.92 | 2.08 |
| K1–Na3 | 4.077 | 1 | 0.017 | 2.41 | 1.67 |

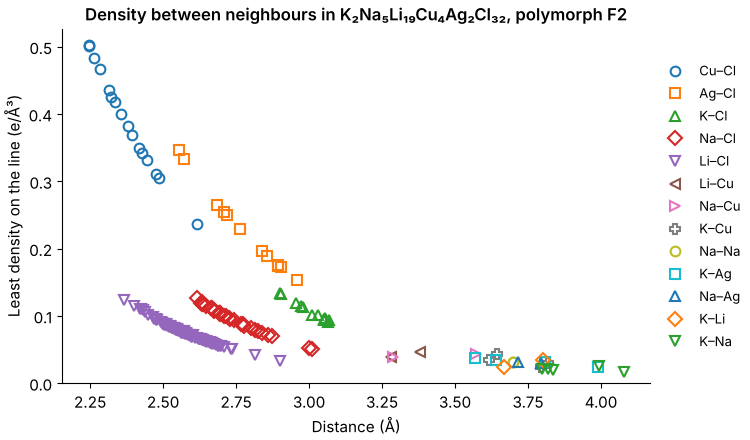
Ordering F2-210 (P1). The least electron density on the straight line between each pair of neighbours, against their distance.

This is the density in e/Å³ along the densest contact of each pair of elements, against the share of the way from the first atom to the second.

| Share | Cu–Cl, 2.24 Å | Ag–Cl, 2.56 Å | K–Cl, 2.90 Å | Na–Cl, 2.62 Å | Li–Cl, 2.37 Å | Li–Cu, 3.38 Å | Na–Cu, 3.57 Å | K–Cu, 3.64 Å | Na–Na, 3.70 Å | K–Ag, 3.57 Å | Na–Ag, 3.72 Å | K–Li, 3.80 Å | K–Na, 3.99 Å |
| --- | --- | --- | --- | --- | --- | --- | --- | --- | --- | --- | --- | --- | --- |
| 0.15 | 30.1 | 18.1 | 4.44 | 8.14 | 2.17 | 0.522 | 2.65 | 3.38 | 2.27 | 3.49 | 2.23 | 3.14 | 2.85 |
| 0.20 | 12.4 | 10.7 | 3.03 | 2.93 | 0.716 | 0.127 | 0.66 | 1.67 | 0.541 | 1.79 | 0.528 | 1.43 | 1.2 |
| 0.25 | 4.77 | 5.05 | 1.69 | 1.05 | 0.269 | 0.0552 | 0.182 | 0.678 | 0.145 | 0.75 | 0.14 | 0.549 | 0.434 |
| 0.30 | 1.96 | 2.25 | 0.836 | 0.403 | 0.14 | 0.0469 | 0.067 | 0.261 | 0.0534 | 0.295 | 0.0507 | 0.202 | 0.153 |
| 0.35 | 0.954 | 1.05 | 0.402 | 0.185 | 0.125 | 0.0508 | 0.044 | 0.107 | 0.0346 | 0.119 | 0.0329 | 0.082 | 0.0601 |
| 0.40 | 0.597 | 0.558 | 0.208 | 0.128 | 0.156 | 0.0579 | 0.0444 | 0.0553 | 0.0319 | 0.056 | 0.0318 | 0.044 | 0.0323 |
| 0.45 | 0.504 | 0.377 | 0.139 | 0.143 | 0.221 | 0.0665 | 0.0518 | 0.0431 | 0.0324 | 0.0379 | 0.0357 | 0.0345 | 0.0255 |
| 0.50 | 0.545 | 0.349 | 0.142 | 0.204 | 0.323 | 0.077 | 0.0632 | 0.0468 | 0.0329 | 0.0396 | 0.043 | 0.034 | 0.0249 |
| 0.55 | 0.685 | 0.417 | 0.2 | 0.316 | 0.482 | 0.0916 | 0.0783 | 0.0593 | 0.0326 | 0.0557 | 0.0562 | 0.0357 | 0.0256 |
| 0.60 | 0.914 | 0.578 | 0.323 | 0.5 | 0.717 | 0.118 | 0.102 | 0.0817 | 0.0322 | 0.0952 | 0.0842 | 0.0371 | 0.0263 |
| 0.65 | 1.23 | 0.846 | 0.541 | 0.786 | 1.05 | 0.168 | 0.146 | 0.124 | 0.035 | 0.186 | 0.151 | 0.0372 | 0.0282 |
| 0.70 | 1.62 | 1.23 | 0.894 | 1.19 | 1.47 | 0.291 | 0.239 | 0.213 | 0.0537 | 0.417 | 0.326 | 0.0365 | 0.0381 |
| 0.75 | 2 | 1.69 | 1.4 | 1.69 | 1.9 | 0.661 | 0.516 | 0.469 | 0.145 | 1.08 | 0.859 | 0.0394 | 0.0914 |
| 0.80 | 2.79 | 2.17 | 1.94 | 2.17 | 2.49 | 1.98 | 1.51 | 1.37 | 0.541 | 3.16 | 2.61 | 0.0707 | 0.351 |
| 0.85 | 8.77 | 4.78 | 3.04 | 4.37 | 6.79 | 7.65 | 6 | 5.49 | 2.27 | 9.24 | 8.21 | 0.295 | 1.61 |

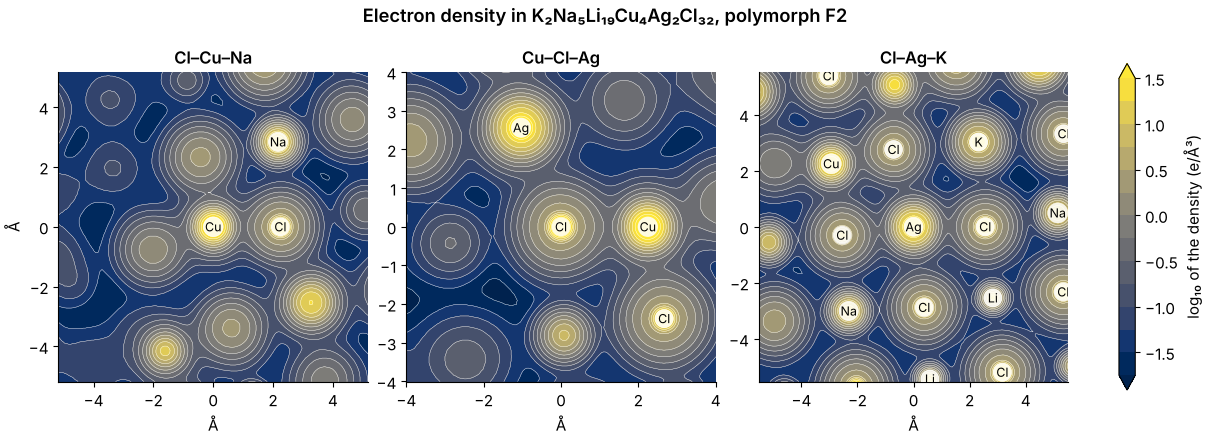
Ordering F2-210 (P1). The density of all electrons in planes through Cl–Cu–Na, Cu–Cl–Ag and Cl–Ag–K, with contours a quarter of a decade apart. Atoms within 0.35 Å of a plane are labelled.

The electron localisation function, ELF, is near 1 where electrons pair, 0.5 in a uniform gas, and near 0 between closed shells. It was found from the smooth valence orbitals on a grid of 60×64×80 points, so it is only qualitative near a nucleus, and means nothing inside the cores. These are its values along the same lines.

| Share | Cu–Cl | Ag–Cl | K–Cl | Na–Cl | Li–Cl | Li–Cu | Na–Cu | K–Cu | Na–Na | K–Ag | Na–Ag | K–Li | K–Na |
| --- | --- | --- | --- | --- | --- | --- | --- | --- | --- | --- | --- | --- | --- |
| 0.25 | 0.10 | 0.59 | 0.87 | 0.34 | 0.19 | 0.01 | 0.11 | 0.80 | 0.09 | 0.82 | 0.08 | 0.77 | 0.73 |
| 0.30 | 0.14 | 0.48 | 0.80 | 0.19 | 0.02 | 0.02 | 0.01 | 0.52 | 0.01 | 0.62 | 0.01 | 0.41 | 0.35 |
| 0.35 | 0.14 | 0.31 | 0.54 | 0.04 | 0.03 | 0.03 | 0.01 | 0.12 | 0.01 | 0.22 | 0.01 | 0.07 | 0.05 |
| 0.40 | 0.12 | 0.17 | 0.16 | 0.03 | 0.26 | 0.04 | 0.02 | 0.02 | 0.02 | 0.04 | 0.02 | 0.02 | 0.01 |
| 0.45 | 0.19 | 0.11 | 0.05 | 0.12 | 0.63 | 0.05 | 0.04 | 0.02 | 0.02 | 0.01 | 0.03 | 0.02 | 0.01 |
| 0.50 | 0.42 | 0.18 | 0.08 | 0.50 | 0.80 | 0.06 | 0.05 | 0.03 | 0.02 | 0.03 | 0.04 | 0.02 | 0.01 |
| 0.55 | 0.68 | 0.40 | 0.38 | 0.78 | 0.85 | 0.07 | 0.07 | 0.06 | 0.02 | 0.06 | 0.05 | 0.03 | 0.02 |
| 0.60 | 0.81 | 0.69 | 0.70 | 0.85 | 0.88 | 0.09 | 0.08 | 0.09 | 0.02 | 0.12 | 0.07 | 0.03 | 0.02 |
| 0.65 | 0.86 | 0.83 | 0.84 | 0.89 | 0.89 | 0.10 | 0.11 | 0.12 | 0.01 | 0.18 | 0.12 | 0.03 | 0.01 |
| 0.70 | 0.86 | 0.86 | 0.88 | 0.89 | 0.88 | 0.12 | 0.12 | 0.13 | 0.01 | 0.27 | 0.20 | 0.02 | 0.01 |
| 0.75 | 0.82 | 0.84 | 0.89 | 0.88 | 0.85 | 0.17 | 0.16 | 0.17 | 0.09 | 0.40 | 0.34 | 0.01 | 0.04 |

| Pair | Mean ELF where the density is least |
| --- | --- |
| Cu–Cl | 0.18 |
| Ag–Cl | 0.11 |
| K–Cl | 0.04 |
| Na–Cl | 0.02 |
| Li–Cl | 0.02 |
| Li–Cu | 0.01 |
| Na–Cu | 0.02 |
| K–Cu | 0.02 |
| Na–Na | 0.02 |
| K–Ag | 0.01 |
| Na–Ag | 0.01 |
| K–Li | 0.02 |
| K–Na | 0.01 |

Its maxima above 0.6 that lie over 0.45 Å from every nucleus mark bonding pairs, lone pairs, or the closed outer shell of an anion or a cation. One this close to a heavy atom can lie inside its core. In a void with almost no density the function is unreliable. Those over 0.5 Å beyond the nearest atom's covalent radius aren't listed. This is the highest beside each site.

| Nearest site | ELF | Fractional position | Distance (Å) | Next nearest | Its distance (Å) |
| --- | --- | --- | --- | --- | --- |
| Cl24 | 0.90 | 0.633 0.703 0.550 | 0.79 | Li16 | 1.80 |
| Cl28 | 0.90 | 0.917 0.094 0.288 | 0.77 | Li1 | 1.72 |
| Cl11 | 0.90 | 0.617 0.297 0.525 | 0.81 | Li17 | 2.17 |
| Cl15 | 0.90 | 0.917 0.547 0.275 | 0.85 | Li6 | 1.59 |
| Cl18 | 0.89 | 0.217 0.016 0.388 | 0.79 | Na3 | 1.83 |
| Cl14 | 0.89 | 0.017 0.734 0.488 | 0.78 | Na1 | 1.96 |
| Cl21 | 0.89 | 0.683 0.875 0.150 | 0.76 | Li7 | 1.92 |
| Cl9 | 0.89 | 0.850 0.188 0.575 | 0.79 | Li17 | 1.94 |
| Cl17 | 0.89 | 0.533 0.688 0.238 | 0.82 | Li7 | 1.71 |
| Cl7 | 0.89 | 0.217 0.062 0.638 | 0.78 | Li19 | 1.79 |
| Cl10 | 0.89 | 0.583 0.422 0.725 | 0.86 | Li11 | 1.56 |
| Cl32 | 0.89 | 0.167 0.312 0.162 | 0.82 | Li3 | 1.62 |
| Cl5 | 0.89 | 0.700 0.875 0.750 | 0.80 | Li14 | 1.74 |
| Cl20 | 0.89 | 0.350 0.531 0.650 | 0.77 | Li11 | 2.07 |
| Cl16 | 0.89 | 0.100 0.266 0.788 | 0.82 | Li13 | 1.71 |
| Cl23 | 0.89 | 0.317 0.984 0.088 | 0.80 | Li8 | 1.74 |
| Cl4 | 0.89 | 0.350 0.531 0.150 | 0.80 | Li4 | 1.67 |
| Cl19 | 0.89 | 0.017 0.859 0.150 | 0.82 | Li9 | 1.72 |
| Cl3 | 0.89 | 0.067 0.875 0.750 | 0.79 | Li19 | 1.79 |
| Cl22 | 0.89 | 0.533 0.203 0.238 | 0.83 | Li2 | 1.75 |
| Cl13 | 0.89 | 0.283 0.438 0.362 | 0.83 | Li4 | 1.76 |
| Cl26 | 0.89 | 0.767 0.453 0.112 | 0.78 | Li5 | 1.80 |
| Cl30 | 0.89 | 0.850 0.688 0.062 | 0.79 | Li7 | 1.76 |
| Cl2 | 0.89 | 0.200 0.016 0.912 | 0.81 | Li13 | 1.70 |
| Cl1 | 0.89 | 0.517 0.672 0.750 | 0.85 | Li16 | 1.53 |
| Cl29 | 0.89 | 0.183 0.344 0.912 | 0.84 | Li13 | 1.67 |
| Cl6 | 0.88 | 0.417 0.109 0.788 | 0.80 | Li18 | 1.76 |
| Cl12 | 0.88 | 0.817 0.969 0.862 | 0.82 | Li14 | 1.74 |
| Cl27 | 0.88 | 0.483 0.312 0.012 | 0.79 | Li3 | 1.71 |
| Cl31 | 0.88 | 0.817 0.625 0.862 | 0.78 | Li14 | 1.84 |
| Cl8 | 0.88 | 0.483 0.812 0.012 | 0.79 | Li8 | 1.74 |
| Cl25 | 0.88 | 0.983 0.156 0.075 | 0.79 | Li1 | 1.75 |
| K2 | 0.88 | 0.850 0.438 0.512 | 0.70 | Cl15 | 2.58 |
| K1 | 0.88 | 0.567 0.031 0.425 | 0.68 | Cl22 | 2.55 |
| Ag1 | 0.63 | 0.867 0.812 0.312 | 0.52 | Cl19 | 2.19 |
| Ag2 | 0.63 | 0.317 0.359 0.588 | 0.54 | Cl20 | 2.04 |

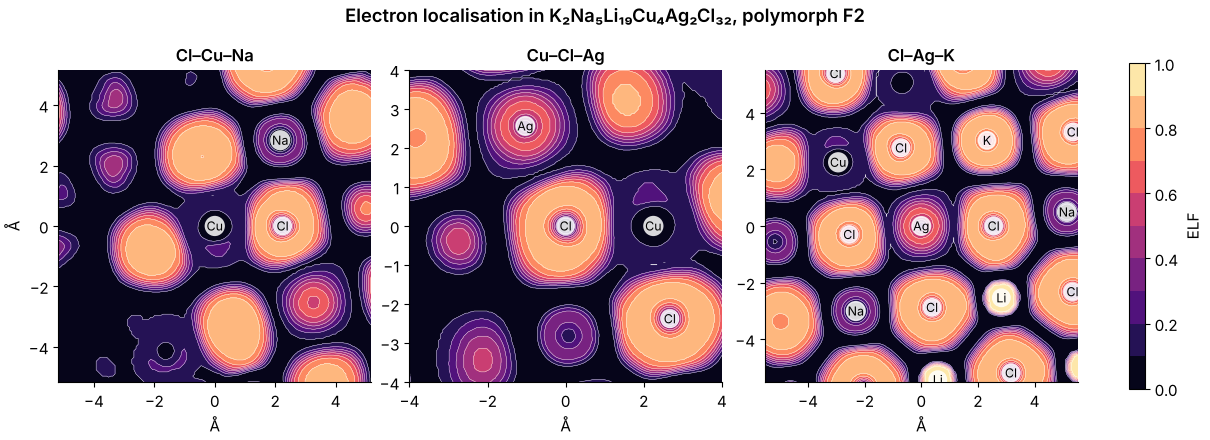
Ordering F2-210 (P1). The electron localisation function of the valence electrons in planes through Cl–Cu–Na, Cu–Cl–Ag and Cl–Ag–K. Atoms within 0.35 Å of a plane are labelled, and values inside their cores mean nothing. Any specks or ragged edges where the density is low are numerical noise.

VASP averages an electron's electrostatic energy in the smooth density over a small sphere round each nucleus. Between atoms of one element, a lower energy tends to bind the core electrons more tightly. It isn't a core level, which also feels exchange and correlation, and the true shape of the atom's own shells inside its sphere. So calculated core levels can split by more or less. These are VASP's values in eV, with the atoms in order of atomic number.

```
 average (electrostatic) potential at core
       1 -42.9625       2 -42.9162       3 -42.7942       4 -42.8537       5 -43.0803
       6 -42.9356       7 -42.8401       8 -43.0440       9 -43.1412      10 -43.0289
      11 -42.9281      12 -43.0123      13 -42.8859      14 -42.9414      15 -42.7855
      16 -43.0964      17 -43.1513      18 -43.0505      19 -42.9408      20 -50.6426
      21 -50.8267      22 -50.7947      23 -50.7226      24 -50.4874      25-150.7372
      26-150.6731      27-150.8050      28-150.6905      29-150.8000      30-150.6728
      31-150.8476      32-150.6648      33-150.8533      34-150.4108      35-151.0603
      36-150.6915      37-150.6793      38-151.1328      39-150.6893      40-150.5976
      41-150.7453      42-150.7260      43-150.8103      44-150.8737      45-151.1105
      46-150.6624      47-150.8324      48-151.0138      49-150.6770      50-150.7809
      51-150.6018      52-150.7024      53-150.6348      54-150.6552      55-150.6980
      56-150.4467      57 -83.0450      58 -83.0186      59 -59.8661      60 -59.8691
      61 -59.8867      62 -60.0771      63 -95.4794      64 -95.3543
```

| Site | Energy at the core (eV) | Below the element's mean (eV) | Madelung potential of the Bader charges (V) | Of the nominal charges (V) |
| --- | --- | --- | --- | --- |
| K1 | -83.045 | +0.01 | -6.26 | -7.16 |
| K2 | -83.019 | -0.01 | -6.49 | -7.60 |
| Na1 | -50.643 | -0.05 | -7.71 | -8.83 |
| Na2 | -50.827 | +0.13 | -7.49 | -8.87 |
| Na3 | -50.795 | +0.10 | -7.68 | -8.72 |
| Na4 | -50.723 | +0.03 | -7.52 | -8.81 |
| Na5 | -50.487 | -0.21 | -7.86 | -9.37 |
| Li1 | -42.962 | -0.01 | -8.94 | -10.07 |
| Li2 | -42.916 | -0.05 | -8.70 | -9.72 |
| Li3 | -42.794 | -0.17 | -8.89 | -9.97 |
| Li4 | -42.854 | -0.11 | -8.74 | -9.75 |
| Li5 | -43.080 | +0.11 | -8.81 | -9.92 |
| Li6 | -42.936 | -0.03 | -8.88 | -10.02 |
| Li7 | -42.840 | -0.13 | -9.20 | -10.35 |
| Li8 | -43.044 | +0.08 | -8.81 | -10.05 |
| Li9 | -43.141 | +0.17 | -8.73 | -9.98 |
| Li10 | -43.029 | +0.06 | -8.69 | -9.93 |
| Li11 | -42.928 | -0.04 | -8.94 | -10.11 |
| Li12 | -43.012 | +0.04 | -8.76 | -10.01 |
| Li13 | -42.886 | -0.08 | -9.03 | -10.29 |
| Li14 | -42.941 | -0.03 | -8.88 | -10.05 |
| Li15 | -42.785 | -0.18 | -8.90 | -10.16 |
| Li16 | -43.096 | +0.13 | -8.55 | -9.72 |
| Li17 | -43.151 | +0.18 | -8.74 | -9.76 |
| Li18 | -43.050 | +0.08 | -8.83 | -10.07 |
| Li19 | -42.941 | -0.03 | -8.90 | -10.14 |
| Cu1 | -59.866 | -0.06 | -7.06 | -9.82 |
| Cu2 | -59.869 | -0.06 | -7.15 | -9.99 |
| Cu3 | -59.887 | -0.04 | -7.33 | -10.13 |
| Cu4 | -60.077 | +0.15 | -6.99 | -10.02 |
| Ag1 | -95.479 | +0.06 | -5.79 | -8.52 |
| Ag2 | -95.354 | -0.06 | -6.02 | -8.80 |
| Cl1 | -150.737 | -0.01 | +8.92 | +9.54 |
| Cl2 | -150.673 | -0.08 | +8.87 | +9.38 |
| Cl3 | -150.805 | +0.06 | +8.14 | +9.66 |
| Cl4 | -150.690 | -0.06 | +9.05 | +9.66 |
| Cl5 | -150.800 | +0.05 | +8.24 | +9.67 |
| Cl6 | -150.673 | -0.08 | +8.43 | +9.42 |
| Cl7 | -150.848 | +0.10 | +7.55 | +9.41 |
| Cl8 | -150.665 | -0.08 | +8.98 | +9.40 |
| Cl9 | -150.853 | +0.10 | +7.19 | +9.32 |
| Cl10 | -150.411 | -0.34 | +8.52 | +9.35 |
| Cl11 | -151.060 | +0.31 | +6.22 | +9.45 |
| Cl12 | -150.691 | -0.06 | +9.09 | +9.53 |
| Cl13 | -150.679 | -0.07 | +7.93 | +9.63 |
| Cl14 | -151.133 | +0.38 | +6.88 | +9.65 |
| Cl15 | -150.689 | -0.06 | +6.98 | +9.40 |
| Cl16 | -150.598 | -0.15 | +8.11 | +9.40 |
| Cl17 | -150.745 | 0.00 | +7.74 | +9.67 |
| Cl18 | -150.726 | -0.02 | +7.20 | +9.39 |
| Cl19 | -150.810 | +0.06 | +8.00 | +9.33 |
| Cl20 | -150.874 | +0.12 | +7.09 | +9.42 |
| Cl21 | -151.111 | +0.36 | +7.28 | +9.61 |
| Cl22 | -150.662 | -0.09 | +8.24 | +9.90 |
| Cl23 | -150.832 | +0.08 | +8.45 | +9.67 |
| Cl24 | -151.014 | +0.26 | +6.66 | +9.49 |
| Cl25 | -150.677 | -0.07 | +9.04 | +9.49 |
| Cl26 | -150.781 | +0.03 | +8.49 | +9.74 |
| Cl27 | -150.602 | -0.15 | +9.05 | +9.56 |
| Cl28 | -150.702 | -0.05 | +6.95 | +9.39 |
| Cl29 | -150.635 | -0.11 | +8.76 | +9.46 |
| Cl30 | -150.655 | -0.09 | +8.82 | +9.39 |
| Cl31 | -150.698 | -0.05 | +8.95 | +9.55 |
| Cl32 | -150.447 | -0.30 | +8.51 | +9.39 |

The Madelung potentials are Ewald sums over point charges at the other nuclei. A higher one binds electrons more tightly, but it leaves out the atom's own charge and the shapes of its neighbours, so it need not follow small shifts. Their energy, E = ½ Σ qV, is -3.46 eV per atom with the Bader charges and -4.77 with the nominal ones.

### Ordering F2-1 (P1)

The cell has 64 atoms, and these vectors in Å, which fix the axes x, y and z and all fractional coordinates: a₁ = (9.7288, 0.0019, -0.0208); a₂ = (2.6911, 9.9886, -0.0018); a₃ = (2.6014, 4.4686, 12.2816). The density is that of r²SCAN+rVV10 in VASP at 600 eV, on a 2×2×2 mesh of k-points, and is tabulated on a grid of 180×180×240 points.

```
       N       E                     dE             d eps       ncg     rms          rms(c)
DAV:   1    -0.489743928689E+03   -0.48974E+03   -0.12698E+01  5200   0.131E+01    0.760E+00
DAV:   2    -0.489592176990E+03    0.15175E+00   -0.38048E+00  5896   0.141E+01    0.479E+00
DAV:   3    -0.489603719337E+03   -0.11542E-01   -0.88604E-01  7040   0.446E+00    0.324E+00
DAV:   4    -0.489607704611E+03   -0.39853E-02   -0.11725E-01  6744   0.212E+00    0.131E+00
DAV:   5    -0.489605900899E+03    0.18037E-02   -0.74846E-02  7024   0.140E+00    0.513E-01
DAV:   6    -0.489605981297E+03   -0.80398E-04   -0.22836E-02  7152   0.624E-01    0.308E-01
DAV:   7    -0.489605602847E+03    0.37845E-03   -0.31185E-03  7288   0.237E-01    0.252E-01
DAV:   8    -0.489605158990E+03    0.44386E-03   -0.13646E-03  6832   0.169E-01    0.996E-02
DAV:   9    -0.489605013677E+03    0.14531E-03   -0.37924E-04  5304   0.111E-01    0.628E-02
DAV:  10    -0.489604963086E+03    0.50591E-04   -0.16521E-04  4952   0.551E-02    0.484E-02
DAV:  11    -0.489604933444E+03    0.29642E-04   -0.18651E-04  6144   0.567E-02    0.230E-02
DAV:  12    -0.489604922163E+03    0.11281E-04   -0.61195E-05  4208   0.359E-02
   1 F= -.48960492E+03 E0= -.48960492E+03  d E =-.923578E-62
```

This is critic2's table, with the atoms in order of atomic number. Volumes are in bohr³, each of 0.14818 Å³. The last column has the valence electrons in each basin, and the columns cp, ncp and mult, which label the sites, aren't used. Nor are Pop and Lap, the sums of the whole density and its Laplacian, which the cusps spoil.

```
* Integrated atomic properties
# Integrable properties 1 to 4
# Id   cp   ncp   Name  Z   mult     Volume            Pop             Lap          electrons
  1    1    1      Li   3   --   2.56065659E+01  2.08518165E+00 -4.76022365E-01  2.08556377E+00
  2    2    2      Li   3   --   2.47016318E+01  2.08697835E+00  5.91543674E-01  2.08676357E+00
  3    3    3      Li   3   --   2.45759060E+01  2.08735195E+00  3.84317659E+00  2.08771395E+00
  4    4    4      Li   3   --   2.50367056E+01  2.08574319E+00  1.35589391E+00  2.08575858E+00
  5    5    5      Li   3   --   2.51876099E+01  2.08511883E+00  9.75778993E-01  2.08505023E+00
  6    6    6      Li   3   --   2.56084449E+01  2.08411097E+00  6.55479399E-01  2.08444867E+00
  7    7    7      Li   3   --   2.44289377E+01  2.08809118E+00  7.18713491E-01  2.08811201E+00
  8    8    8      Li   3   --   2.54849601E+01  2.08818270E+00  3.47850300E+00  2.08815598E+00
  9    9    9      Li   3   --   2.47932941E+01  2.08565063E+00  3.18717657E+00  2.08586407E+00
  10   10   10     Li   3   --   2.49381014E+01  2.08536954E+00  1.24185273E+00  2.08574854E+00
  11   11   11     Li   3   --   2.55050050E+01  2.08438931E+00  1.84960963E+00  2.08422151E+00
  12   12   12     Li   3   --   2.52862785E+01  2.08439208E+00 -2.70588685E-02  2.08436990E+00
  13   13   13     Li   3   --   2.52294216E+01  2.08371180E+00  5.58984555E-01  2.08411752E+00
  14   14   14     Li   3   --   2.46256499E+01  2.08684061E+00  8.22909177E-01  2.08682824E+00
  15   15   15     Li   3   --   2.49089810E+01  2.08545998E+00  6.03227672E-02  2.08572845E+00
  16   16   16     Li   3   --   2.55994848E+01  2.08503276E+00  9.47979911E-01  2.08517237E+00
  17   17   17     Li   3   --   2.52542453E+01  2.08489689E+00  1.65749867E-03  2.08497817E+00
  18   18   18     Li   3   --   2.49468383E+01  2.08623755E+00  6.11071465E-01  2.08607131E+00
  19   19   19     Li   3   --   2.47390995E+01  2.08687103E+00  3.71633651E-01  2.08709815E+00
  20   20   20     Na   11  --   5.75656086E+01  1.00742001E+01  3.24753860E+00  6.13516470E+00
  21   21   21     Na   11  --   5.91966062E+01  1.02316221E+01 -5.02708631E-01  6.13249088E+00
  22   22   22     Na   11  --   6.06889586E+01  1.01105094E+01  2.27459443E-01  6.12699568E+00
  23   23   23     Na   11  --   5.97870261E+01  1.02772210E+01  2.15511460E-01  6.12999117E+00
  24   24   24     Na   11  --   5.97602543E+01  1.01069427E+01  2.42897800E+00  6.13135073E+00
  25   25   25     Cl   17  --   1.96547240E+02  1.74872512E+01  9.23628730E-01  7.70942148E+00
  26   26   26     Cl   17  --   1.84518525E+02  1.80712646E+01 -2.04405186E+00  7.72109379E+00
  27   27   27     Cl   17  --   2.00321961E+02  1.82084149E+01  8.87280628E-01  7.79399874E+00
  28   28   28     Cl   17  --   1.91163241E+02  1.81508496E+01 -3.56246549E+00  7.85885086E+00
  29   29   29     Cl   17  --   1.78223552E+02  1.76164731E+01  9.97206897E-01  7.76921658E+00
  30   30   30     Cl   17  --   1.97028476E+02  1.81851289E+01 -2.05955022E+00  7.76522658E+00
  31   31   31     Cl   17  --   1.87435596E+02  1.76414357E+01 -2.30263555E-01  7.82427772E+00
  32   32   32     Cl   17  --   2.08344654E+02  1.78162175E+01 -2.77067760E-01  7.86219349E+00
  33   33   33     Cl   17  --   1.86052432E+02  1.76829692E+01  6.76249969E-01  7.85620530E+00
  34   34   34     Cl   17  --   1.77636020E+02  1.75867618E+01  2.04663205E+00  7.74329643E+00
  35   35   35     Cl   17  --   1.90498696E+02  1.78680382E+01 -1.39483424E+00  7.87085938E+00
  36   36   36     Cl   17  --   1.89692463E+02  1.79415796E+01  6.85728415E-01  7.73050394E+00
  37   37   37     Cl   17  --   2.03247627E+02  1.78130027E+01 -3.47684719E-01  7.91364118E+00
  38   38   38     Cl   17  --   2.02507849E+02  1.76292728E+01 -1.12854006E+00  7.80034683E+00
  39   39   39     Cl   17  --   2.07670898E+02  1.77269249E+01 -1.48891858E+00  7.91443672E+00
  40   40   40     Cl   17  --   1.84816906E+02  1.75189576E+01  1.98695529E-02  7.79647313E+00
  41   41   41     Cl   17  --   2.00193966E+02  1.76114471E+01 -7.74804899E-01  7.91455972E+00
  42   42   42     Cl   17  --   2.05916146E+02  1.78841672E+01  4.69307619E-01  7.91544577E+00
  43   43   43     Cl   17  --   2.08618041E+02  1.82534900E+01 -3.70675723E+00  7.90576099E+00
  44   44   44     Cl   17  --   2.17298758E+02  1.77118165E+01  2.46400835E-03  7.90078423E+00
  45   45   45     Cl   17  --   2.06880207E+02  1.78751197E+01 -2.43275966E+00  7.89991764E+00
  46   46   46     Cl   17  --   2.04328113E+02  1.77053436E+01 -6.34212499E-01  7.91466989E+00
  47   47   47     Cl   17  --   2.13056004E+02  1.82850740E+01  8.55596316E-01  7.89571280E+00
  48   48   48     Cl   17  --   1.93927485E+02  1.78757227E+01  5.14417200E-01  7.86540434E+00
  49   49   49     Cl   17  --   1.97499365E+02  1.86268490E+01 -4.18333379E+00  7.88165073E+00
  50   50   50     Cl   17  --   2.04816171E+02  1.76930957E+01 -2.71419318E-01  7.90751098E+00
  51   51   51     Cl   17  --   2.07441500E+02  1.77373074E+01  7.74431842E-01  7.87252686E+00
  52   52   52     Cl   17  --   2.04041387E+02  1.76823112E+01 -1.32736482E-01  7.91260399E+00
  53   53   53     Cl   17  --   2.10742214E+02  1.75027480E+01 -2.01545436E+00  7.78728537E+00
  54   54   54     Cl   17  --   1.96893470E+02  1.75670462E+01 -2.23443014E+00  7.84312858E+00
  55   55   55     Cl   17  --   1.98892674E+02  1.78028109E+01 -1.04470639E-02  7.77471452E+00
  56   56   56     Cl   17  --   2.07160715E+02  1.83225122E+01 -3.21898587E+00  7.91408497E+00
  57   57   57     K    19  --   1.26488210E+02  1.82796669E+01  4.30992790E+00  8.16909901E+00
  58   58   58     K    19  --   1.31649455E+02  1.78417467E+01 -1.05321913E+00  8.16216740E+00
  59   59   59     Cu   29  --   9.95306326E+01  2.75606117E+01  3.97398396E-02  1.03857218E+01
  60   60   60     Cu   29  --   1.01130338E+02  2.78025363E+01 -9.78732441E-02  1.03842911E+01
  61   61   61     Cu   29  --   9.90657092E+01  2.74339824E+01 -2.86167230E+00  1.03848005E+01
  62   62   62     Cu   29  --   9.26730688E+01  2.79094277E+01 -3.34247094E-01  1.03659528E+01
  63   63   63     Ag   47  --   1.36979723E+02  4.49073179E+01  7.28742636E-01  1.84128066E+01
  64   64   64     Ag   47  --   1.31759985E+02  4.49298058E+01 -3.82147871E+00  1.84116007E+01
------------------------------------------------------------------------------------------------
  Sum                            8.05614509E+03  8.98176606E+02 -3.54827279E-12  4.16000002E+02
```

critic2 took 30.2 s, reading the grids included, with 16 threads (AMD EPYC).

The basins hold 416.000 of the cell's 416 valence electrons, and fill 1193.80 of its 1193.80 Å³. An atom's charge is the valence count that the calculation gives it, less the electrons N in its basin. Its radius is that of a sphere of the basin's volume.

| Site | Atoms | Fractional position | Valence | N | Charge (e) | Volume (Å³) | Radius (Å) |
| --- | --- | --- | --- | --- | --- | --- | --- |
| K1 | 1 | 0.152 0.194 0.905 | 9 | 8.169 | +0.831 | 18.74 | 1.65 |
| K2 | 1 | 0.814 0.809 0.837 | 9 | 8.162 | +0.838 | 19.51 | 1.67 |
| Na1 | 1 | 0.930 0.925 0.053 | 7 | 6.135 | +0.865 | 8.53 | 1.27 |
| Na2 | 1 | 0.555 0.060 0.975 | 7 | 6.133 | +0.867 | 8.77 | 1.28 |
| Na3 | 1 | 0.452 0.444 0.778 | 7 | 6.127 | +0.873 | 8.99 | 1.29 |
| Na4 | 1 | 0.560 0.556 0.975 | 7 | 6.130 | +0.870 | 8.86 | 1.28 |
| Na5 | 1 | 0.070 0.568 0.712 | 7 | 6.131 | +0.869 | 8.86 | 1.28 |
| Li1 | 1 | 0.204 0.687 0.398 | 3 | 2.086 | +0.914 | 3.79 | 0.97 |
| Li2 | 1 | 0.431 0.939 0.279 | 3 | 2.087 | +0.913 | 3.66 | 0.96 |
| Li3 | 1 | 0.058 0.057 0.231 | 3 | 2.088 | +0.912 | 3.64 | 0.95 |
| Li4 | 1 | 0.676 0.182 0.167 | 3 | 2.086 | +0.914 | 3.71 | 0.96 |
| Li5 | 1 | 0.812 0.312 0.343 | 3 | 2.085 | +0.915 | 3.73 | 0.96 |
| Li6 | 1 | 0.313 0.303 0.111 | 3 | 2.084 | +0.916 | 3.79 | 0.97 |
| Li7 | 1 | 0.434 0.434 0.286 | 3 | 2.088 | +0.912 | 3.62 | 0.95 |
| Li8 | 1 | 0.915 0.413 0.066 | 3 | 2.088 | +0.912 | 3.78 | 0.97 |
| Li9 | 1 | 0.058 0.554 0.234 | 3 | 2.086 | +0.914 | 3.67 | 0.96 |
| Li10 | 1 | 0.675 0.681 0.172 | 3 | 2.086 | +0.914 | 3.70 | 0.96 |
| Li11 | 1 | 0.313 0.800 0.112 | 3 | 2.084 | +0.916 | 3.78 | 0.97 |
| Li12 | 1 | 0.563 0.571 0.458 | 3 | 2.084 | +0.916 | 3.75 | 0.96 |
| Li13 | 1 | 0.809 0.815 0.344 | 3 | 2.084 | +0.916 | 3.74 | 0.96 |
| Li14 | 1 | 0.569 0.071 0.458 | 3 | 2.087 | +0.913 | 3.65 | 0.96 |
| Li15 | 1 | 0.941 0.436 0.518 | 3 | 2.086 | +0.914 | 3.69 | 0.96 |
| Li16 | 1 | 0.316 0.831 0.566 | 3 | 2.085 | +0.915 | 3.79 | 0.97 |
| Li17 | 1 | 0.319 0.323 0.570 | 3 | 2.085 | +0.915 | 3.74 | 0.96 |
| Li18 | 1 | 0.943 0.957 0.517 | 3 | 2.086 | +0.914 | 3.70 | 0.96 |
| Li19 | 1 | 0.191 0.193 0.397 | 3 | 2.087 | +0.913 | 3.67 | 0.96 |
| Cu1 | 1 | 0.802 0.334 0.810 | 11 | 10.386 | +0.614 | 14.75 | 1.52 |
| Cu2 | 1 | 0.165 0.657 0.965 | 11 | 10.384 | +0.616 | 14.99 | 1.53 |
| Cu3 | 1 | 0.692 0.729 0.619 | 11 | 10.385 | +0.615 | 14.68 | 1.52 |
| Cu4 | 1 | 0.656 0.209 0.632 | 11 | 10.366 | +0.634 | 13.73 | 1.49 |
| Ag1 | 1 | 0.398 0.947 0.769 | 19 | 18.413 | +0.587 | 20.30 | 1.69 |
| Ag2 | 1 | 0.047 0.074 0.704 | 19 | 18.412 | +0.588 | 19.52 | 1.67 |
| Cl1 | 1 | 0.512 0.698 0.752 | 7 | 7.709 | -0.709 | 29.13 | 1.91 |
| Cl2 | 1 | 0.188 0.883 0.926 | 7 | 7.721 | -0.721 | 27.34 | 1.87 |
| Cl3 | 1 | 0.088 0.832 0.684 | 7 | 7.794 | -0.794 | 29.68 | 1.92 |
| Cl4 | 1 | 0.306 0.550 0.120 | 7 | 7.859 | -0.859 | 28.33 | 1.89 |
| Cl5 | 1 | 0.701 0.985 0.626 | 7 | 7.769 | -0.769 | 26.41 | 1.85 |
| Cl6 | 1 | 0.443 0.185 0.771 | 7 | 7.765 | -0.765 | 29.20 | 1.91 |
| Cl7 | 1 | 0.329 0.076 0.564 | 7 | 7.824 | -0.824 | 27.78 | 1.88 |
| Cl8 | 1 | 0.549 0.799 0.997 | 7 | 7.862 | -0.862 | 30.87 | 1.95 |
| Cl9 | 1 | 0.954 0.203 0.499 | 7 | 7.856 | -0.856 | 27.57 | 1.87 |
| Cl10 | 1 | 0.704 0.407 0.644 | 7 | 7.743 | -0.743 | 26.32 | 1.85 |
| Cl11 | 1 | 0.558 0.327 0.454 | 7 | 7.871 | -0.871 | 28.23 | 1.89 |
| Cl12 | 1 | 0.826 0.094 0.859 | 7 | 7.731 | -0.731 | 28.11 | 1.89 |
| Cl13 | 1 | 0.189 0.446 0.401 | 7 | 7.914 | -0.914 | 30.12 | 1.93 |
| Cl14 | 1 | 0.914 0.695 0.535 | 7 | 7.800 | -0.800 | 30.01 | 1.93 |
| Cl15 | 1 | 0.809 0.563 0.349 | 7 | 7.914 | -0.914 | 30.77 | 1.94 |
| Cl16 | 1 | 0.081 0.326 0.678 | 7 | 7.796 | -0.796 | 27.39 | 1.87 |
| Cl17 | 1 | 0.436 0.686 0.286 | 7 | 7.915 | -0.915 | 29.67 | 1.92 |
| Cl18 | 1 | 0.188 0.936 0.400 | 7 | 7.915 | -0.915 | 30.51 | 1.94 |
| Cl19 | 1 | 0.062 0.799 0.237 | 7 | 7.906 | -0.906 | 30.91 | 1.95 |
| Cl20 | 1 | 0.326 0.571 0.578 | 7 | 7.901 | -0.901 | 32.20 | 1.97 |
| Cl21 | 1 | 0.675 0.927 0.176 | 7 | 7.900 | -0.900 | 30.66 | 1.94 |
| Cl22 | 1 | 0.435 0.186 0.284 | 7 | 7.915 | -0.915 | 30.28 | 1.93 |
| Cl23 | 1 | 0.300 0.051 0.113 | 7 | 7.896 | -0.896 | 31.57 | 1.96 |
| Cl24 | 1 | 0.559 0.818 0.458 | 7 | 7.865 | -0.865 | 28.74 | 1.90 |
| Cl25 | 1 | 0.918 0.172 0.079 | 7 | 7.882 | -0.882 | 29.27 | 1.91 |
| Cl26 | 1 | 0.681 0.430 0.175 | 7 | 7.907 | -0.907 | 30.35 | 1.94 |
| Cl27 | 1 | 0.541 0.304 0.992 | 7 | 7.872 | -0.872 | 30.74 | 1.94 |
| Cl28 | 1 | 0.809 0.059 0.350 | 7 | 7.913 | -0.913 | 30.24 | 1.93 |
| Cl29 | 1 | 0.197 0.474 0.906 | 7 | 7.787 | -0.787 | 31.23 | 1.95 |
| Cl30 | 1 | 0.925 0.660 0.061 | 7 | 7.843 | -0.843 | 29.18 | 1.91 |
| Cl31 | 1 | 0.841 0.493 0.870 | 7 | 7.775 | -0.775 | 29.47 | 1.92 |
| Cl32 | 1 | 0.066 0.311 0.222 | 7 | 7.914 | -0.914 | 30.70 | 1.94 |

For an error bar the charges were found again in r²SCAN with lighter settings: 500 eV, a 2×2×1 mesh, a grid of 144×144×192 points and no rVV10.

```
* Integrated atomic properties
# Integrable properties 1 to 4
# Id   cp   ncp   Name  Z   mult     Volume            Pop             Lap          electrons
  1    1    1      Li   3   --   2.57909542E+01  2.08523442E+00  2.67264149E+00  2.08581244E+00
  2    2    2      Li   3   --   2.48915438E+01  2.08717305E+00  1.11771547E+00  2.08717189E+00
  3    3    3      Li   3   --   2.47784101E+01  2.08754073E+00  1.64836681E+00  2.08834012E+00
  4    4    4      Li   3   --   2.52329737E+01  2.08580434E+00  1.05505080E+00  2.08612313E+00
  5    5    5      Li   3   --   2.54028779E+01  2.08654699E+00  1.36503360E+00  2.08551715E+00
  6    6    6      Li   3   --   2.58246822E+01  2.08476097E+00  1.96312068E+00  2.08491145E+00
  7    7    7      Li   3   --   2.46143711E+01  2.08762945E+00  1.11216175E+00  2.08850748E+00
  8    8    8      Li   3   --   2.56767742E+01  2.08791097E+00  2.46762921E+00  2.08851788E+00
  9    9    9      Li   3   --   2.49878451E+01  2.08596005E+00  1.41809132E+00  2.08628549E+00
  10   10   10     Li   3   --   2.51403512E+01  2.08797935E+00  7.16576128E-01  2.08620958E+00
  11   11   11     Li   3   --   2.57147288E+01  2.08421638E+00  2.88302241E+00  2.08453025E+00
  12   12   12     Li   3   --   2.54982894E+01  2.08660943E+00  1.76097093E+00  2.08475011E+00
  13   13   13     Li   3   --   2.54416258E+01  2.08393682E+00  9.91853060E-01  2.08461717E+00
  14   14   14     Li   3   --   2.48151842E+01  2.08845069E+00  1.86868436E+00  2.08719955E+00
  15   15   15     Li   3   --   2.51283631E+01  2.08554534E+00 -6.92251015E-01  2.08623618E+00
  16   16   16     Li   3   --   2.57975099E+01  2.08438599E+00  3.90922899E-01  2.08544328E+00
  17   17   17     Li   3   --   2.54728213E+01  2.08497920E+00  3.58964380E+00  2.08547382E+00
  18   18   18     Li   3   --   2.51671857E+01  2.08728092E+00 -5.16499450E-01  2.08664375E+00
  19   19   19     Li   3   --   2.49412728E+01  2.08709232E+00  3.05920295E+00  2.08762755E+00
  20   20   20     Na   11  --   5.77303380E+01  1.01752512E+01  3.68512307E+00  6.13485802E+00
  21   21   21     Na   11  --   5.93784456E+01  1.02182292E+01  1.11473504E+00  6.13217846E+00
  22   22   22     Na   11  --   6.08557510E+01  1.01615304E+01 -1.08724667E+00  6.12631841E+00
  23   23   23     Na   11  --   5.99639917E+01  1.01366165E+01  1.04011969E+00  6.12955137E+00
  24   24   24     Na   11  --   5.99269452E+01  1.01248595E+01  1.98515677E+00  6.13076666E+00
  25   25   25     Cl   17  --   1.96345862E+02  1.72681660E+01  5.82610430E-01  7.70846992E+00
  26   26   26     Cl   17  --   1.84460924E+02  1.86924022E+01  2.35650160E+00  7.72126058E+00
  27   27   27     Cl   17  --   2.00164552E+02  1.76988355E+01 -2.11767927E+00  7.79445357E+00
  28   28   28     Cl   17  --   1.91052576E+02  2.00269892E+01 -7.20453087E+00  7.85949641E+00
  29   29   29     Cl   17  --   1.78147681E+02  1.87268884E+01 -8.52867748E-01  7.76965586E+00
  30   30   30     Cl   17  --   1.96912964E+02  1.75883749E+01  4.90010580E+00  7.76599915E+00
  31   31   31     Cl   17  --   1.87299637E+02  1.75391156E+01  2.18900971E-01  7.82405352E+00
  32   32   32     Cl   17  --   2.08209587E+02  1.77999465E+01 -2.33414485E+00  7.86259772E+00
  33   33   33     Cl   17  --   1.85918977E+02  1.77829420E+01  9.23352693E-01  7.85590401E+00
  34   34   34     Cl   17  --   1.77499321E+02  1.73065808E+01 -2.98290441E+00  7.74257632E+00
  35   35   35     Cl   17  --   1.90349137E+02  1.75962493E+01 -2.00373439E+00  7.87139211E+00
  36   36   36     Cl   17  --   1.89603228E+02  1.75911519E+01 -4.83188552E-01  7.73041055E+00
  37   37   37     Cl   17  --   2.03075158E+02  1.80219110E+01 -3.36420859E+00  7.91370978E+00
  38   38   38     Cl   17  --   2.02294266E+02  1.74708818E+01 -2.13373543E-01  7.79912934E+00
  39   39   39     Cl   17  --   2.07483435E+02  1.79210392E+01 -2.56477184E+00  7.91455830E+00
  40   40   40     Cl   17  --   1.84683693E+02  1.82347107E+01  2.61559542E+00  7.79667516E+00
  41   41   41     Cl   17  --   2.00035874E+02  1.80623624E+01 -6.67719901E-01  7.91485252E+00
  42   42   42     Cl   17  --   2.05735159E+02  1.79967374E+01 -2.71552493E+00  7.91558533E+00
  43   43   43     Cl   17  --   2.08458140E+02  1.78915287E+01 -2.23100404E+00  7.90619944E+00
  44   44   44     Cl   17  --   2.17085187E+02  1.96321976E+01 -4.34703609E+00  7.90040460E+00
  45   45   45     Cl   17  --   2.06727521E+02  1.74878362E+01 -2.21923216E-01  7.90033574E+00
  46   46   46     Cl   17  --   2.04156386E+02  1.75883693E+01 -2.06352345E+00  7.91499379E+00
  47   47   47     Cl   17  --   2.12916231E+02  1.75557934E+01  2.32248473E+00  7.89631510E+00
  48   48   48     Cl   17  --   1.93789225E+02  1.77595000E+01 -1.48456386E+00  7.86589509E+00
  49   49   49     Cl   17  --   1.97382544E+02  1.82394601E+01 -3.58134733E+00  7.88212272E+00
  50   50   50     Cl   17  --   2.04646919E+02  1.78434370E+01 -1.06308897E+00  7.90772230E+00
  51   51   51     Cl   17  --   2.07234696E+02  1.76432556E+01 -8.07039150E-02  7.87208808E+00
  52   52   52     Cl   17  --   2.03859346E+02  1.74741307E+01  7.60227913E-01  7.91279269E+00
  53   53   53     Cl   17  --   2.10612168E+02  1.76019086E+01  1.44384895E+00  7.78682190E+00
  54   54   54     Cl   17  --   1.96766848E+02  1.80909521E+01 -3.32884417E+00  7.84368439E+00
  55   55   55     Cl   17  --   1.98755407E+02  2.06237699E+01  1.93712984E+00  7.77401637E+00
  56   56   56     Cl   17  --   2.06970067E+02  1.74580090E+01 -3.30375789E-01  7.91438850E+00
  57   57   57     K    19  --   1.26514644E+02  1.85214014E+01 -3.64502153E+00  8.16710097E+00
  58   58   58     K    19  --   1.31716706E+02  1.76397248E+01 -2.67867218E+00  8.15995196E+00
  59   59   59     Cu   29  --   9.95790963E+01  2.71079974E+01  1.48617343E-01  1.03864232E+01
  60   60   60     Cu   29  --   1.01103711E+02  2.72644577E+01  1.14873745E+00  1.03838389E+01
  61   61   61     Cu   29  --   9.90679456E+01  2.74300351E+01  2.07085521E+00  1.03848325E+01
  62   62   62     Cu   29  --   9.26370144E+01  2.70688876E+01  1.54755168E+00  1.03650124E+01
  63   63   63     Ag   47  --   1.36960982E+02  4.47507523E+01 -3.75198752E+00  1.84106575E+01
  64   64   64     Ag   47  --   1.31759036E+02  4.55071694E+01 -2.27360417E+00  1.84100363E+01
------------------------------------------------------------------------------------------------
  Sum                            8.05614509E+03  9.01961383E+02  5.16475751E-13  4.16000006E+02
```

critic2 took 17.1 s, reading the grids included, with 16 threads (AMD EPYC).

Then they were found with those settings in the hybrid HSE06.

```
       N       E                     dE             d eps       ncg     rms          rms(c)
DAV:   1    -0.288917261318E+03   -0.28892E+03   -0.52755E+00  2768   0.138E+01    0.437E+00
DAV:   2    -0.288990379035E+03   -0.73118E-01   -0.98020E-01  2568   0.556E+00    0.463E+00
DAV:   3    -0.288992817207E+03   -0.24382E-02   -0.12543E-01  2600   0.158E+00    0.381E+00
DAV:   4    -0.288990065056E+03    0.27522E-02   -0.17153E-02  2128   0.701E-01    0.289E+00
DAV:   5    -0.288988504532E+03    0.15605E-02   -0.30374E-03  1368   0.390E-01    0.219E+00
DAV:   6    -0.288987840380E+03    0.66415E-03   -0.29796E-03  1472   0.231E-01    0.165E+00
DAV:   7    -0.288987466038E+03    0.37434E-03   -0.67559E-04  1088   0.152E-01    0.124E+00
DAV:   8    -0.288987242826E+03    0.22321E-03   -0.53352E-04  1088   0.133E-01    0.935E-01
DAV:   9    -0.288987119853E+03    0.12297E-03   -0.44347E-04  1088   0.119E-01    0.705E-01
DAV:  10    -0.288987059449E+03    0.60404E-04   -0.41175E-04  1016   0.101E-01    0.531E-01
DAV:  11    -0.288987026914E+03    0.32535E-04   -0.28936E-04   992   0.950E-02    0.401E-01
DAV:  12    -0.288987013386E+03    0.13528E-04   -0.26373E-04   992   0.742E-02    0.302E-01
DAV:  13    -0.288987006773E+03    0.66127E-05   -0.18307E-04   992   0.707E-02    0.228E-01
DAV:  14    -0.288987004067E+03    0.27061E-05   -0.15265E-04   992   0.552E-02
   1 F= -.28898700E+03 E0= -.28898700E+03  d E =-.219870E-23
```

```
* Integrated atomic properties
# Integrable properties 1 to 4
# Id   cp   ncp   Name  Z   mult     Volume            Pop             Lap          electrons
  1    1    1      Li   3   --   2.61956697E+01  2.09108097E+00  2.20731163E+00  2.09133698E+00
  2    2    2      Li   3   --   2.52817064E+01  2.09323189E+00  7.60309343E-01  2.09290945E+00
  3    3    3      Li   3   --   2.51473323E+01  2.09344235E+00  2.02697220E+00  2.09393041E+00
  4    4    4      Li   3   --   2.56316297E+01  2.09186929E+00  1.39591102E+00  2.09192112E+00
  5    5    5      Li   3   --   2.58173515E+01  2.09263776E+00  1.73717112E+00  2.09130954E+00
  6    6    6      Li   3   --   2.62412234E+01  2.09070064E+00  1.62460057E+00  2.09060366E+00
  7    7    7      Li   3   --   2.49922908E+01  2.09365487E+00  1.26298221E+00  2.09421187E+00
  8    8    8      Li   3   --   2.60564364E+01  2.09338897E+00  2.24550252E+00  2.09377765E+00
  9    9    9      Li   3   --   2.53860936E+01  2.09209325E+00  9.73684340E-01  2.09210569E+00
  10   10   10     Li   3   --   2.55381474E+01  2.09412915E+00  3.23477030E-01  2.09208417E+00
  11   11   11     Li   3   --   2.61375169E+01  2.09037989E+00  2.36121305E+00  2.09044745E+00
  12   12   12     Li   3   --   2.59109816E+01  2.09259556E+00  1.25798780E+00  2.09047873E+00
  13   13   13     Li   3   --   2.58573225E+01  2.09002324E+00  7.25276474E-01  2.09038527E+00
  14   14   14     Li   3   --   2.52084759E+01  2.09456626E+00  2.17159974E+00  2.09306495E+00
  15   15   15     Li   3   --   2.55193295E+01  2.09156580E+00 -1.11275499E+00  2.09203948E+00
  16   16   16     Li   3   --   2.62103893E+01  2.09022082E+00  8.39231019E-01  2.09110607E+00
  17   17   17     Li   3   --   2.58775381E+01  2.09080845E+00  3.91630599E+00  2.09114159E+00
  18   18   18     Li   3   --   2.55560250E+01  2.09332120E+00 -7.07669331E-01  2.09245919E+00
  19   19   19     Li   3   --   2.53289148E+01  2.09302702E+00  3.39064517E+00  2.09327471E+00
  20   20   20     Na   11  --   5.79958001E+01  1.01780557E+01  3.78371760E+00  6.13760379E+00
  21   21   21     Na   11  --   5.96649685E+01  1.02210829E+01  1.09532545E+00  6.13520930E+00
  22   22   22     Na   11  --   6.11854149E+01  1.01640185E+01 -1.19846181E+00  6.12915031E+00
  23   23   23     Na   11  --   6.02953702E+01  1.01392868E+01  9.99135450E-01  6.13240681E+00
  24   24   24     Na   11  --   6.02187384E+01  1.01275405E+01  2.06569407E+00  6.13368069E+00
  25   25   25     Cl   17  --   1.96796635E+02  1.72638654E+01  5.94943652E-01  7.70583835E+00
  26   26   26     Cl   17  --   1.84692233E+02  1.86876273E+01  2.43045543E+00  7.71761986E+00
  27   27   27     Cl   17  --   2.00291810E+02  1.76950154E+01 -1.81203140E+00  7.79212049E+00
  28   28   28     Cl   17  --   1.90857073E+02  2.00199299E+01 -6.34852806E+00  7.85196356E+00
  29   29   29     Cl   17  --   1.78436938E+02  1.87214799E+01 -6.25061556E-01  7.76523268E+00
  30   30   30     Cl   17  --   1.97000626E+02  1.75835857E+01  4.92820396E+00  7.76298619E+00
  31   31   31     Cl   17  --   1.87204852E+02  1.75354354E+01  3.46542480E-01  7.82071235E+00
  32   32   32     Cl   17  --   2.08083286E+02  1.77965292E+01 -2.13748460E+00  7.86028177E+00
  33   33   33     Cl   17  --   1.85856823E+02  1.77780242E+01  1.10323037E+00  7.85083319E+00
  34   34   34     Cl   17  --   1.77763313E+02  1.72974793E+01 -3.16033842E+00  7.73459245E+00
  35   35   35     Cl   17  --   1.90092731E+02  1.75885720E+01 -1.76751019E+00  7.86306424E+00
  36   36   36     Cl   17  --   1.89974417E+02  1.75871759E+01 -6.12952245E-01  7.72831910E+00
  37   37   37     Cl   17  --   2.02622971E+02  1.80161344E+01 -2.93305795E+00  7.90662477E+00
  38   38   38     Cl   17  --   2.02281833E+02  1.74656526E+01  1.85053085E-01  7.79381590E+00
  39   39   39     Cl   17  --   2.07050147E+02  1.79154957E+01 -2.70584012E+00  7.90750117E+00
  40   40   40     Cl   17  --   1.84695649E+02  1.82305341E+01  2.86095534E+00  7.79376899E+00
  41   41   41     Cl   17  --   1.99569168E+02  1.80563395E+01 -6.55545148E-01  7.90716422E+00
  42   42   42     Cl   17  --   2.05276742E+02  1.79909856E+01 -2.94525128E+00  7.90838805E+00
  43   43   43     Cl   17  --   2.08056279E+02  1.78865138E+01 -2.24042539E+00  7.89962258E+00
  44   44   44     Cl   17  --   2.16768731E+02  1.96274903E+01 -5.30868376E+00  7.89629331E+00
  45   45   45     Cl   17  --   2.06347250E+02  1.74828345E+01 -1.92695928E-01  7.89444156E+00
  46   46   46     Cl   17  --   2.03698936E+02  1.75826275E+01 -1.84041535E+00  7.90762573E+00
  47   47   47     Cl   17  --   2.12558431E+02  1.75514148E+01  2.30035538E+00  7.89130973E+00
  48   48   48     Cl   17  --   1.93561257E+02  1.77526298E+01 -1.51405667E+00  7.85834584E+00
  49   49   49     Cl   17  --   1.97164581E+02  1.82344417E+01 -3.87043727E+00  7.87706552E+00
  50   50   50     Cl   17  --   2.04227374E+02  1.78380089E+01 -1.05562830E+00  7.90120984E+00
  51   51   51     Cl   17  --   2.07223132E+02  1.76385939E+01 -1.30539681E-01  7.86871584E+00
  52   52   52     Cl   17  --   2.03447104E+02  1.74686956E+01  7.67861215E-01  7.90580651E+00
  53   53   53     Cl   17  --   2.10645136E+02  1.75966515E+01  1.55371357E+00  7.78296974E+00
  54   54   54     Cl   17  --   1.96613537E+02  1.80845684E+01 -2.93276887E+00  7.83745563E+00
  55   55   55     Cl   17  --   1.99006631E+02  2.06186557E+01  1.57949440E+00  7.77082840E+00
  56   56   56     Cl   17  --   2.06558491E+02  1.74526997E+01 -2.75661569E-01  7.90745940E+00
  57   57   57     K    19  --   1.26737258E+02  1.85192455E+01 -3.34481698E+00  8.16577538E+00
  58   58   58     K    19  --   1.32096910E+02  1.76372177E+01 -2.48648655E+00  8.15887011E+00
  59   59   59     Cu   29  --   9.84929878E+01  2.71194701E+01  4.42262903E-01  1.03978957E+01
  60   60   60     Cu   29  --   9.98862438E+01  2.72807052E+01  8.81582410E-01  1.04000662E+01
  61   61   61     Cu   29  --   9.78610931E+01  2.74415766E+01  2.03924752E+00  1.03959544E+01
  62   62   62     Cu   29  --   9.17815758E+01  2.70828304E+01  1.52591906E+00  1.03788601E+01
  63   63   63     Ag   47  --   1.36315103E+02  4.47468124E+01 -3.76609585E+00  1.84074892E+01
  64   64   64     Ag   47  --   1.31295138E+02  4.55049473E+01 -3.02267531E+00  1.84084788E+01
------------------------------------------------------------------------------------------------
  Sum                            8.05614509E+03  9.01961214E+02 -8.67306227E-13  4.16000006E+02
```

The error bar is the root of the sum of the squares of the two changes in each element's mean. It covers the settings and the choice between these two functionals, and not the choice of how to divide space.

| Element | First run (e) | Lighter settings (e) | HSE06 (e) | ± |
| --- | --- | --- | --- | --- |
| K | +0.834 | +0.836 | +0.838 | 0.002 |
| Na | +0.869 | +0.869 | +0.866 | 0.003 |
| Li | +0.914 | +0.914 | +0.908 | 0.006 |
| Cu | +0.620 | +0.620 | +0.607 | 0.013 |
| Ag | +0.588 | +0.590 | +0.592 | 0.003 |
| Cl | -0.845 | -0.845 | -0.840 | 0.005 |

Hirshfeld's rule divides space otherwise. It shares the density at each point among the atoms in proportion to their free, neutral densities, and usually gives smaller charges. Here it was applied to the smooth valence density of the first run.

```
* Integrated atomic properties
# Integrable properties 1 to 4
# Id   cp   ncp   Name  Z   mult     Volume            Pop             Lap          electrons
  1    1    1      Li   3   --   9.16972820E+01  2.87438987E+00  1.72384099E+00  2.86161573E+00
  2    2    2      Li   3   --   8.70185516E+01  2.88663392E+00  1.74822328E+00  2.87276495E+00
  3    3    3      Li   3   --   8.80651382E+01  2.88873859E+00  1.74550729E+00  2.87480733E+00
  4    4    4      Li   3   --   8.96660373E+01  2.88641269E+00  1.78099406E+00  2.87188536E+00
  5    5    5      Li   3   --   8.75627736E+01  2.88500912E+00  1.76335726E+00  2.87168165E+00
  6    6    6      Li   3   --   9.32208228E+01  2.88255050E+00  1.78322734E+00  2.86835490E+00
  7    7    7      Li   3   --   8.55373663E+01  2.88925168E+00  1.74941144E+00  2.87525421E+00
  8    8    8      Li   3   --   9.35802706E+01  2.88549394E+00  1.76968841E+00  2.87012603E+00
  9    9    9      Li   3   --   8.68740670E+01  2.89054895E+00  1.78550098E+00  2.87641646E+00
  10   10   10     Li   3   --   8.95445873E+01  2.88692833E+00  1.77573291E+00  2.87284505E+00
  11   11   11     Li   3   --   9.19069661E+01  2.88805403E+00  1.81583438E+00  2.87314672E+00
  12   12   12     Li   3   --   8.96382500E+01  2.88914608E+00  1.80228396E+00  2.87506436E+00
  13   13   13     Li   3   --   8.95349833E+01  2.88540786E+00  1.78792087E+00  2.87201608E+00
  14   14   14     Li   3   --   8.53599425E+01  2.90178858E+00  1.83278688E+00  2.88688410E+00
  15   15   15     Li   3   --   8.87120194E+01  2.90166852E+00  1.85930731E+00  2.88704374E+00
  16   16   16     Li   3   --   9.45645755E+01  2.89327953E+00  1.83409795E+00  2.87902194E+00
  17   17   17     Li   3   --   8.96605722E+01  2.89866619E+00  1.85114338E+00  2.88382599E+00
  18   18   18     Li   3   --   8.89032378E+01  2.90270902E+00  1.84371070E+00  2.88774165E+00
  19   19   19     Li   3   --   8.63696299E+01  2.89086504E+00  1.76516720E+00  2.87765395E+00
  20   20   20     Na   11  --   1.19910959E+02  1.07641557E+01  1.30346623E+00  6.82304680E+00
  21   21   21     Na   11  --   1.26247160E+02  1.09213528E+01  1.33455626E+00  6.81964685E+00
  22   22   22     Na   11  --   1.29790010E+02  1.08082608E+01  1.44916871E+00  6.82024896E+00
  23   23   23     Na   11  --   1.25165612E+02  1.09697249E+01  1.36009140E+00  6.81996822E+00
  24   24   24     Na   11  --   1.27398268E+02  1.07994535E+01  1.36325948E+00  6.82090023E+00
  25   25   25     Cl   17  --   1.44100000E+02  1.69133209E+01 -9.25561855E-01  7.13736721E+00
  26   26   26     Cl   17  --   1.38241052E+02  1.74910036E+01 -9.68502583E-01  7.14386841E+00
  27   27   27     Cl   17  --   1.47028444E+02  1.75981684E+01 -1.18725283E+00  7.19147236E+00
  28   28   28     Cl   17  --   1.37338289E+02  1.74217171E+01 -1.45216219E+00  7.13863383E+00
  29   29   29     Cl   17  --   1.35407045E+02  1.70115135E+01 -1.06920114E+00  7.16861317E+00
  30   30   30     Cl   17  --   1.42674391E+02  1.75809014E+01 -1.12439490E+00  7.16488696E+00
  31   31   31     Cl   17  --   1.37797906E+02  1.69681958E+01 -1.37503748E+00  7.16139906E+00
  32   32   32     Cl   17  --   1.48810521E+02  1.71542928E+01 -1.35013519E+00  7.20806594E+00
  33   33   33     Cl   17  --   1.37213089E+02  1.69911370E+01 -1.41740560E+00  7.17599523E+00
  34   34   34     Cl   17  --   1.33168967E+02  1.69604220E+01 -9.96870159E-01  7.11879760E+00
  35   35   35     Cl   17  --   1.36407444E+02  1.71185331E+01 -1.51697125E+00  7.13173581E+00
  36   36   36     Cl   17  --   1.41386434E+02  1.73691210E+01 -9.71192434E-01  7.16025422E+00
  37   37   37     Cl   17  --   1.42010301E+02  1.70262628E+01 -1.69969415E+00  7.13999747E+00
  38   38   38     Cl   17  --   1.42315738E+02  1.69315042E+01 -1.30878065E+00  7.10770397E+00
  39   39   39     Cl   17  --   1.44244728E+02  1.69426563E+01 -1.70279282E+00  7.14246748E+00
  40   40   40     Cl   17  --   1.38572767E+02  1.69003331E+01 -1.20346188E+00  7.18586141E+00
  41   41   41     Cl   17  --   1.40561751E+02  1.68169224E+01 -1.70801304E+00  7.13376923E+00
  42   42   42     Cl   17  --   1.42927798E+02  1.70923511E+01 -1.71002581E+00  7.13667831E+00
  43   43   43     Cl   17  --   1.44495274E+02  1.74820889E+01 -1.65354850E+00  7.14543552E+00
  44   44   44     Cl   17  --   1.49376648E+02  1.69657965E+01 -1.59449171E+00  7.16441466E+00
  45   45   45     Cl   17  --   1.44284081E+02  1.71175357E+01 -1.60287975E+00  7.15286151E+00
  46   46   46     Cl   17  --   1.42191128E+02  1.69103198E+01 -1.72092087E+00  7.13266194E+00
  47   47   47     Cl   17  --   1.47517968E+02  1.75436479E+01 -1.59949630E+00  7.16463013E+00
  48   48   48     Cl   17  --   1.38047723E+02  1.71315233E+01 -1.50952532E+00  7.13088320E+00
  49   49   49     Cl   17  --   1.43747409E+02  1.79428566E+01 -1.41190896E+00  7.20900228E+00
  50   50   50     Cl   17  --   1.42920310E+02  1.69163724E+01 -1.66133732E+00  7.14297427E+00
  51   51   51     Cl   17  --   1.47505629E+02  1.70552977E+01 -1.36694639E+00  7.19790303E+00
  52   52   52     Cl   17  --   1.42541709E+02  1.69013275E+01 -1.69188382E+00  7.14422308E+00
  53   53   53     Cl   17  --   1.47673209E+02  1.68655851E+01 -1.15397604E+00  7.15293543E+00
  54   54   54     Cl   17  --   1.40882917E+02  1.68690003E+01 -1.38433766E+00  7.15246621E+00
  55   55   55     Cl   17  --   1.45062246E+02  1.71832255E+01 -1.09904684E+00  7.15836285E+00
  56   56   56     Cl   17  --   1.42943183E+02  1.75313868E+01 -1.71518383E+00  7.13557756E+00
  57   57   57     K    19  --   1.84542892E+02  1.89226214E+01  1.60422979E+00  8.80476869E+00
  58   58   58     K    19  --   1.92823114E+02  1.84931867E+01  1.66406006E+00  8.80496992E+00
  59   59   59     Cu   29  --   1.23347426E+02  2.79807409E+01  1.34165631E-01  1.08133923E+01
  60   60   60     Cu   29  --   1.25055187E+02  2.82232672E+01  1.34010422E-02  1.08141861E+01
  61   61   61     Cu   29  --   1.23199569E+02  2.78467246E+01  7.11774598E-02  1.08062601E+01
  62   62   62     Cu   29  --   1.18245208E+02  2.83521594E+01  1.57942639E-01  1.08172761E+01
  63   63   63     Ag   47  --   1.60142990E+02  4.52296377E+01  2.09797680E-01  1.87324642E+01
  64   64   64     Ag   47  --   1.53463527E+02  4.52534571E+01  1.69886268E-01  1.87328236E+01
------------------------------------------------------------------------------------------------
  Sum                            8.05614509E+03  8.98176606E+02  4.42067216E-11  4.16000002E+02
```

critic2 took 69.3 s, reading the grids included, with 16 threads (AMD EPYC).

| Element | Valence | Mean N | Hirshfeld charge (e) | Bader charge (e) |
| --- | --- | --- | --- | --- |
| K | 9 | 8.805 | +0.195 | +0.834 |
| Na | 7 | 6.821 | +0.179 | +0.869 |
| Li | 3 | 2.876 | +0.124 | +0.914 |
| Cu | 11 | 10.813 | +0.187 | +0.620 |
| Ag | 19 | 18.733 | +0.267 | +0.588 |
| Cl | 7 | 7.154 | -0.154 | -0.845 |

The nominal charges are oxidation states that were assumed with the composition, and not calculated, so they need not be this structure's. Against them the mean Bader charges are K +0.83 for +1 (83%), Na +0.87 for +1 (87%), Li +0.91 for +1 (91%), Cu +0.62 for +1 (62%), Ag +0.59 for +1 (59%) and Cl -0.84 for -1 (84%).

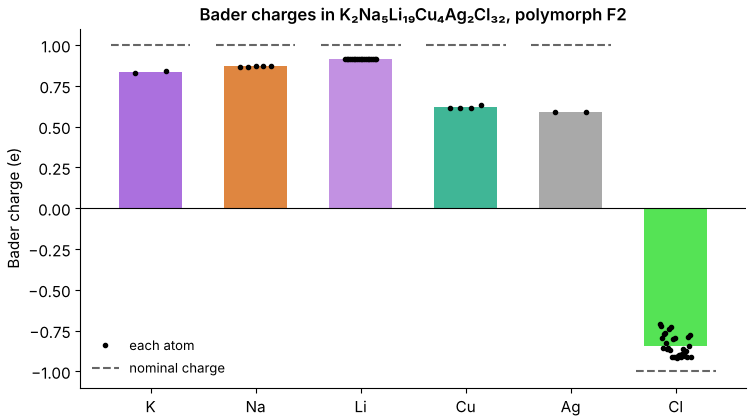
Ordering F2-1 (P1). The Bader charge of each atom (dots) and each element's mean (bars), with the assumed nominal charges (dashed).

Neighbours are pairs with no third atom in the sphere that they span, and within 1.2 times either atom's nearest distance, with each distance scaled by the two covalent radii. A contact with under a fifth of the density of the densest one between the same elements is left out, as is one whose line dips twice. Along each pair's straight line the density of all electrons was interpolated, and its least value found. That lies close to the bond critical point of an unbent bond. It is low where closed shells touch, and higher where electrons are shared. Its place divides the distance into two radii.

| Pair | Distance (Å) | In the cell | Least density (e/Å³) | First radius (Å) | Second radius (Å) |
| --- | --- | --- | --- | --- | --- |
| Cu1–Cl31 | 2.220 | 1 | 0.532 | 1.02 | 1.20 |
| Cu3–Cl1 | 2.232 | 1 | 0.520 | 1.03 | 1.21 |
| Cu3–Cl14 | 2.236 | 1 | 0.514 | 1.03 | 1.21 |
| Cu2–Cl29 | 2.237 | 1 | 0.513 | 1.03 | 1.21 |
| Cu2–Cl2 | 2.257 | 1 | 0.490 | 1.04 | 1.22 |
| Cu4–Cl5 | 2.275 | 1 | 0.473 | 1.05 | 1.23 |
| Cu1–Cl12 | 2.280 | 1 | 0.467 | 1.05 | 1.23 |
| Cu4–Cl10 | 2.283 | 1 | 0.468 | 1.05 | 1.23 |
| Cu1–Cl10 | 2.352 | 1 | 0.403 | 1.08 | 1.27 |
| Cu2–Cl30 | 2.435 | 1 | 0.337 | 1.12 | 1.31 |
| Cu2–Cl4 | 2.437 | 1 | 0.335 | 1.12 | 1.32 |
| Cu3–Cl24 | 2.459 | 1 | 0.322 | 1.13 | 1.33 |
| Cu4–Cl11 | 2.474 | 1 | 0.311 | 1.14 | 1.34 |
| Cu4–Cl6 | 2.491 | 1 | 0.303 | 1.15 | 1.35 |
| Cu3–Cl5 | 2.719 | 1 | 0.192 | 1.25 | 1.47 |
| Ag2–Cl3 | 2.538 | 1 | 0.358 | 1.24 | 1.29 |
| Ag2–Cl16 | 2.595 | 1 | 0.319 | 1.27 | 1.32 |
| Ag1–Cl1 | 2.603 | 1 | 0.313 | 1.28 | 1.33 |
| Ag1–Cl6 | 2.618 | 1 | 0.303 | 1.28 | 1.34 |
| Ag1–Cl2 | 2.646 | 1 | 0.287 | 1.30 | 1.35 |
| Ag1–Cl7 | 2.684 | 1 | 0.265 | 1.32 | 1.37 |
| Ag2–Cl12 | 2.703 | 1 | 0.257 | 1.32 | 1.38 |
| Ag2–Cl9 | 2.769 | 1 | 0.222 | 1.36 | 1.41 |
| Ag2–Cl7 | 3.002 | 1 | 0.141 | 1.47 | 1.53 |
| K1–Cl25 | 2.911 | 1 | 0.131 | 1.37 | 1.54 |
| K1–Cl16 | 2.956 | 1 | 0.119 | 1.39 | 1.57 |
| K2–Cl5 | 2.959 | 1 | 0.117 | 1.39 | 1.57 |
| K2–Cl8 | 3.017 | 1 | 0.105 | 1.42 | 1.60 |
| K2–Cl3 | 3.030 | 1 | 0.102 | 1.42 | 1.61 |
| K1–Cl6 | 3.045 | 1 | 0.098 | 1.43 | 1.61 |
| K1–Cl29 | 3.046 | 1 | 0.095 | 1.43 | 1.61 |
| K1–Cl23 | 3.049 | 1 | 0.097 | 1.43 | 1.62 |
| K2–Cl30 | 3.059 | 1 | 0.095 | 1.44 | 1.62 |
| K1–Cl2 | 3.060 | 1 | 0.092 | 1.44 | 1.62 |
| K2–Cl31 | 3.073 | 1 | 0.091 | 1.44 | 1.63 |
| K2–Cl12 | 3.104 | 1 | 0.085 | 1.46 | 1.65 |
| Na2–Cl27 | 2.586 | 1 | 0.134 | 1.06 | 1.53 |
| Na4–Cl27 | 2.587 | 1 | 0.134 | 1.06 | 1.53 |
| Na4–Cl8 | 2.613 | 1 | 0.127 | 1.07 | 1.54 |
| Na2–Cl8 | 2.615 | 1 | 0.126 | 1.07 | 1.54 |
| Na5–Cl3 | 2.667 | 1 | 0.110 | 1.09 | 1.57 |
| Na1–Cl25 | 2.672 | 1 | 0.110 | 1.10 | 1.58 |
| Na5–Cl16 | 2.679 | 1 | 0.107 | 1.10 | 1.58 |
| Na1–Cl21 | 2.688 | 1 | 0.105 | 1.10 | 1.59 |
| Na1–Cl19 | 2.704 | 1 | 0.101 | 1.11 | 1.60 |
| Na3–Cl1 | 2.720 | 1 | 0.097 | 1.12 | 1.60 |
| Na1–Cl30 | 2.724 | 1 | 0.097 | 1.12 | 1.61 |
| Na1–Cl12 | 2.735 | 1 | 0.097 | 1.12 | 1.61 |
| Na3–Cl29 | 2.740 | 1 | 0.095 | 1.12 | 1.62 |
| Na3–Cl6 | 2.743 | 1 | 0.092 | 1.12 | 1.62 |
| Na5–Cl14 | 2.762 | 1 | 0.088 | 1.13 | 1.63 |
| Na3–Cl10 | 2.768 | 1 | 0.088 | 1.13 | 1.63 |
| Na1–Cl2 | 2.776 | 1 | 0.086 | 1.14 | 1.64 |
| Na5–Cl20 | 2.776 | 1 | 0.086 | 1.14 | 1.64 |
| Na2–Cl23 | 2.790 | 1 | 0.083 | 1.14 | 1.65 |
| Na5–Cl31 | 2.803 | 1 | 0.083 | 1.15 | 1.65 |
| Na5–Cl29 | 2.809 | 1 | 0.082 | 1.15 | 1.66 |
| Na2–Cl12 | 2.817 | 1 | 0.078 | 1.15 | 1.66 |
| Na4–Cl26 | 2.820 | 1 | 0.077 | 1.16 | 1.66 |
| Na4–Cl4 | 2.826 | 1 | 0.076 | 1.16 | 1.67 |
| Na2–Cl6 | 2.830 | 1 | 0.077 | 1.16 | 1.67 |
| Na2–Cl21 | 2.836 | 1 | 0.075 | 1.16 | 1.67 |
| Na4–Cl1 | 2.848 | 1 | 0.074 | 1.17 | 1.68 |
| Na4–Cl31 | 2.849 | 1 | 0.073 | 1.17 | 1.68 |
| Na3–Cl20 | 2.850 | 1 | 0.073 | 1.17 | 1.68 |
| Na3–Cl27 | 2.866 | 1 | 0.072 | 1.18 | 1.69 |
| Li3–Cl25 | 2.405 | 1 | 0.115 | 0.79 | 1.61 |
| Li4–Cl25 | 2.413 | 1 | 0.111 | 0.82 | 1.59 |
| Li8–Cl25 | 2.428 | 1 | 0.107 | 0.83 | 1.60 |
| Li19–Cl9 | 2.435 | 1 | 0.107 | 0.80 | 1.63 |
| Li8–Cl26 | 2.459 | 1 | 0.098 | 0.84 | 1.62 |
| Li5–Cl9 | 2.460 | 1 | 0.099 | 0.81 | 1.65 |
| Li1–Cl17 | 2.462 | 1 | 0.096 | 0.84 | 1.62 |
| Li16–Cl3 | 2.462 | 1 | 0.098 | 0.81 | 1.65 |
| Li6–Cl27 | 2.468 | 1 | 0.099 | 0.81 | 1.65 |
| Li17–Cl16 | 2.476 | 1 | 0.095 | 0.82 | 1.66 |
| Li16–Cl18 | 2.482 | 1 | 0.092 | 0.82 | 1.66 |
| Li14–Cl7 | 2.483 | 1 | 0.094 | 0.82 | 1.66 |
| Li15–Cl9 | 2.487 | 1 | 0.091 | 0.85 | 1.64 |
| Li7–Cl4 | 2.489 | 1 | 0.090 | 0.85 | 1.64 |
| Li18–Cl9 | 2.490 | 1 | 0.090 | 0.82 | 1.67 |
| Li15–Cl16 | 2.492 | 1 | 0.090 | 0.82 | 1.67 |
| Li11–Cl8 | 2.494 | 1 | 0.091 | 0.82 | 1.67 |
| Li14–Cl28 | 2.494 | 1 | 0.090 | 0.82 | 1.67 |
| Li7–Cl11 | 2.495 | 1 | 0.089 | 0.85 | 1.65 |
| Li2–Cl21 | 2.505 | 1 | 0.087 | 0.83 | 1.68 |
| Li1–Cl19 | 2.506 | 1 | 0.088 | 0.83 | 1.68 |
| Li2–Cl23 | 2.511 | 1 | 0.087 | 0.83 | 1.68 |
| Li8–Cl32 | 2.515 | 1 | 0.086 | 0.83 | 1.69 |
| Li10–Cl17 | 2.516 | 1 | 0.084 | 0.86 | 1.66 |
| Li16–Cl24 | 2.516 | 1 | 0.085 | 0.83 | 1.69 |
| Li1–Cl13 | 2.522 | 1 | 0.085 | 0.83 | 1.69 |
| Li9–Cl13 | 2.523 | 1 | 0.083 | 0.83 | 1.69 |
| Li17–Cl13 | 2.525 | 1 | 0.083 | 0.83 | 1.69 |
| Li5–Cl26 | 2.528 | 1 | 0.084 | 0.83 | 1.69 |
| Li6–Cl22 | 2.528 | 1 | 0.082 | 0.83 | 1.69 |
| Li3–Cl18 | 2.530 | 1 | 0.082 | 0.86 | 1.67 |
| Li17–Cl11 | 2.531 | 1 | 0.082 | 0.84 | 1.70 |
| Li18–Cl5 | 2.531 | 1 | 0.083 | 0.84 | 1.70 |
| Li18–Cl28 | 2.533 | 1 | 0.082 | 0.84 | 1.70 |
| Li12–Cl20 | 2.537 | 1 | 0.082 | 0.84 | 1.70 |
| Li15–Cl15 | 2.539 | 1 | 0.081 | 0.84 | 1.70 |
| Li12–Cl17 | 2.541 | 1 | 0.079 | 0.84 | 1.70 |
| Li4–Cl22 | 2.543 | 1 | 0.080 | 0.84 | 1.70 |
| Li1–Cl18 | 2.546 | 1 | 0.080 | 0.84 | 1.71 |
| Li13–Cl21 | 2.547 | 1 | 0.080 | 0.84 | 1.71 |
| Li12–Cl11 | 2.549 | 1 | 0.079 | 0.84 | 1.71 |
| Li13–Cl28 | 2.549 | 1 | 0.079 | 0.84 | 1.71 |
| Li9–Cl32 | 2.550 | 1 | 0.079 | 0.84 | 1.71 |
| Li8–Cl30 | 2.551 | 1 | 0.078 | 0.84 | 1.71 |
| Li19–Cl7 | 2.551 | 1 | 0.078 | 0.84 | 1.71 |
| Li14–Cl5 | 2.552 | 1 | 0.078 | 0.84 | 1.71 |
| Li11–Cl17 | 2.553 | 1 | 0.077 | 0.84 | 1.71 |
| Li12–Cl15 | 2.553 | 1 | 0.078 | 0.84 | 1.71 |
| Li12–Cl24 | 2.556 | 1 | 0.077 | 0.84 | 1.71 |
| Li6–Cl32 | 2.559 | 1 | 0.077 | 0.84 | 1.71 |
| Li7–Cl26 | 2.562 | 1 | 0.075 | 0.85 | 1.72 |
| Li19–Cl22 | 2.562 | 1 | 0.076 | 0.85 | 1.72 |
| Li9–Cl19 | 2.564 | 1 | 0.076 | 0.85 | 1.72 |
| Li10–Cl26 | 2.564 | 1 | 0.076 | 0.85 | 1.72 |
| Li16–Cl7 | 2.564 | 1 | 0.076 | 0.85 | 1.72 |
| Li3–Cl23 | 2.566 | 1 | 0.075 | 0.85 | 1.72 |
| Li10–Cl21 | 2.567 | 1 | 0.076 | 0.85 | 1.72 |
| Li17–Cl7 | 2.567 | 1 | 0.075 | 0.85 | 1.72 |
| Li10–Cl8 | 2.571 | 1 | 0.076 | 0.85 | 1.72 |
| Li11–Cl4 | 2.571 | 1 | 0.074 | 0.85 | 1.72 |
| Li19–Cl32 | 2.572 | 1 | 0.074 | 0.85 | 1.72 |
| Li7–Cl13 | 2.576 | 1 | 0.074 | 0.85 | 1.73 |
| Li11–Cl23 | 2.576 | 1 | 0.074 | 0.85 | 1.73 |
| Li7–Cl22 | 2.577 | 1 | 0.073 | 0.85 | 1.73 |
| Li13–Cl15 | 2.578 | 1 | 0.073 | 0.85 | 1.73 |
| Li2–Cl17 | 2.579 | 1 | 0.073 | 0.85 | 1.73 |
| Li6–Cl4 | 2.579 | 1 | 0.072 | 0.85 | 1.73 |
| Li2–Cl22 | 2.581 | 1 | 0.072 | 0.85 | 1.73 |
| Li9–Cl4 | 2.586 | 1 | 0.072 | 0.85 | 1.73 |
| Li2–Cl18 | 2.587 | 1 | 0.072 | 0.85 | 1.73 |
| Li9–Cl30 | 2.592 | 1 | 0.071 | 0.86 | 1.74 |
| Li10–Cl30 | 2.592 | 1 | 0.070 | 0.88 | 1.71 |
| Li15–Cl10 | 2.592 | 1 | 0.070 | 0.86 | 1.74 |
| Li18–Cl18 | 2.593 | 1 | 0.070 | 0.86 | 1.74 |
| Li5–Cl28 | 2.594 | 1 | 0.070 | 0.86 | 1.74 |
| Li13–Cl19 | 2.596 | 1 | 0.070 | 0.86 | 1.74 |
| Li18–Cl3 | 2.598 | 1 | 0.072 | 0.86 | 1.74 |
| Li14–Cl22 | 2.601 | 1 | 0.069 | 0.86 | 1.74 |
| Li4–Cl21 | 2.602 | 1 | 0.069 | 0.86 | 1.74 |
| Li9–Cl15 | 2.602 | 1 | 0.069 | 0.86 | 1.74 |
| Li13–Cl24 | 2.603 | 1 | 0.068 | 0.86 | 1.74 |
| Li14–Cl11 | 2.608 | 1 | 0.067 | 0.89 | 1.72 |
| Li16–Cl20 | 2.608 | 1 | 0.069 | 0.86 | 1.75 |
| Li7–Cl17 | 2.611 | 1 | 0.068 | 0.86 | 1.75 |
| Li15–Cl13 | 2.611 | 1 | 0.068 | 0.86 | 1.75 |
| Li1–Cl20 | 2.612 | 1 | 0.069 | 0.86 | 1.75 |
| Li3–Cl32 | 2.613 | 1 | 0.067 | 0.89 | 1.72 |
| Li8–Cl31 | 2.613 | 1 | 0.069 | 0.86 | 1.75 |
| Li4–Cl27 | 2.615 | 1 | 0.068 | 0.86 | 1.75 |
| Li4–Cl26 | 2.616 | 1 | 0.066 | 0.86 | 1.75 |
| Li5–Cl11 | 2.620 | 1 | 0.065 | 0.86 | 1.76 |
| Li17–Cl20 | 2.622 | 1 | 0.067 | 0.87 | 1.76 |
| Li19–Cl13 | 2.625 | 1 | 0.065 | 0.87 | 1.76 |
| Li2–Cl24 | 2.626 | 1 | 0.065 | 0.87 | 1.76 |
| Li5–Cl15 | 2.627 | 1 | 0.065 | 0.87 | 1.76 |
| Li3–Cl19 | 2.629 | 1 | 0.065 | 0.87 | 1.76 |
| Li6–Cl23 | 2.630 | 1 | 0.065 | 0.87 | 1.76 |
| Li3–Cl28 | 2.631 | 1 | 0.064 | 0.87 | 1.76 |
| Li10–Cl15 | 2.636 | 1 | 0.064 | 0.87 | 1.77 |
| Li14–Cl24 | 2.636 | 1 | 0.063 | 0.87 | 1.77 |
| Li13–Cl14 | 2.645 | 1 | 0.062 | 0.87 | 1.77 |
| Li19–Cl18 | 2.660 | 1 | 0.060 | 0.88 | 1.78 |
| Li11–Cl19 | 2.679 | 1 | 0.058 | 0.88 | 1.79 |
| Li5–Cl32 | 2.682 | 1 | 0.057 | 0.89 | 1.80 |
| Li4–Cl28 | 2.692 | 1 | 0.056 | 0.89 | 1.80 |
| Li15–Cl14 | 2.709 | 1 | 0.053 | 0.89 | 1.82 |
| Li11–Cl2 | 2.717 | 1 | 0.054 | 0.90 | 1.82 |
| Li18–Cl14 | 2.720 | 1 | 0.052 | 0.90 | 1.82 |
| Li12–Cl10 | 2.810 | 1 | 0.042 | 0.93 | 1.88 |
| Li17–Cl6 | 2.856 | 1 | 0.039 | 0.94 | 1.91 |
| Li6–Cl29 | 2.900 | 1 | 0.035 | 0.96 | 1.94 |
| Ag1–Ag2 | 3.477 | 1 | 0.063 | 1.74 | 1.74 |
| Na3–Cu1 | 3.350 | 1 | 0.034 | 1.34 | 2.01 |
| Na1–Cu2 | 3.526 | 1 | 0.043 | 1.34 | 2.19 |
| Li17–Cu4 | 3.338 | 1 | 0.035 | 1.03 | 2.30 |
| Li9–Cu2 | 3.364 | 1 | 0.041 | 1.01 | 2.35 |
| Na4–Li8 | 3.634 | 1 | 0.030 | 1.42 | 2.22 |
| K2–Ag2 | 3.724 | 1 | 0.034 | 1.71 | 2.01 |
| K1–Ag2 | 3.732 | 1 | 0.033 | 1.72 | 2.02 |
| K1–Ag1 | 3.761 | 1 | 0.033 | 1.73 | 2.03 |
| K2–Ag1 | 4.085 | 1 | 0.018 | 1.88 | 2.21 |
| K1–Li8 | 3.749 | 1 | 0.029 | 1.87 | 1.87 |
| K1–Cu1 | 3.611 | 1 | 0.031 | 1.70 | 1.91 |
| K2–Cu3 | 3.775 | 1 | 0.027 | 1.77 | 2.00 |
| K2–Cu2 | 3.805 | 1 | 0.029 | 1.75 | 2.05 |
| Na3–Na4 | 3.654 | 1 | 0.027 | 1.53 | 2.12 |
| Na1–Na2 | 3.751 | 1 | 0.027 | 2.25 | 1.50 |
| Na3–Na5 | 3.770 | 1 | 0.026 | 2.22 | 1.55 |
| Na2–Na3 | 3.844 | 1 | 0.031 | 2.38 | 1.46 |
| K2–Na5 | 3.666 | 1 | 0.019 | 2.02 | 1.65 |
| K1–Na1 | 3.696 | 1 | 0.023 | 2.03 | 1.66 |
| K1–Na5 | 3.736 | 1 | 0.022 | 2.02 | 1.72 |
| K2–Na4 | 3.785 | 1 | 0.022 | 1.97 | 1.82 |
| K2–Na2 | 3.851 | 1 | 0.023 | 2.00 | 1.85 |
| K2–Na1 | 3.947 | 1 | 0.022 | 1.97 | 1.97 |
| K1–Na2 | 3.976 | 1 | 0.021 | 2.11 | 1.87 |

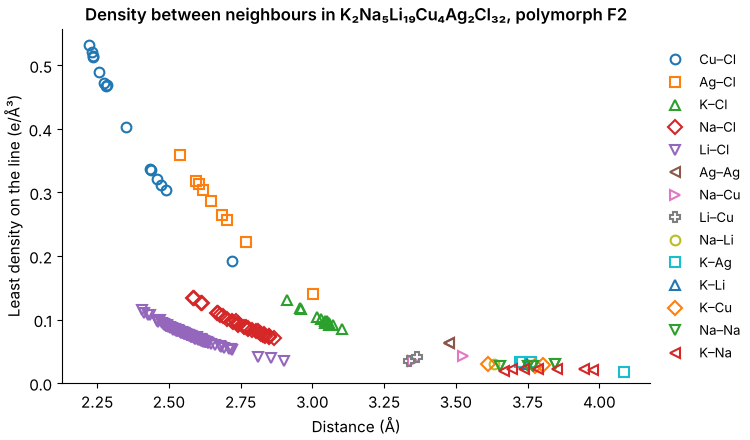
Ordering F2-1 (P1). The least electron density on the straight line between each pair of neighbours, against their distance.

This is the density in e/Å³ along the densest contact of each pair of elements, against the share of the way from the first atom to the second.

| Share | Cu–Cl, 2.22 Å | Ag–Cl, 2.54 Å | K–Cl, 2.91 Å | Na–Cl, 2.59 Å | Li–Cl, 2.41 Å | Ag–Ag, 3.48 Å | Na–Cu, 3.53 Å | Li–Cu, 3.36 Å | Na–Li, 3.63 Å | K–Ag, 3.72 Å | K–Li, 3.75 Å | K–Cu, 3.61 Å | Na–Na, 3.84 Å | K–Na, 3.70 Å |
| --- | --- | --- | --- | --- | --- | --- | --- | --- | --- | --- | --- | --- | --- | --- |
| 0.15 | 30.9 | 18.3 | 4.43 | 8.43 | 2.06 | 9.93 | 2.8 | 0.533 | 2.46 | 3.26 | 3.22 | 3.43 | 1.92 | 3.3 |
| 0.20 | 12.9 | 10.9 | 3.01 | 3.07 | 0.671 | 3.53 | 0.707 | 0.126 | 0.597 | 1.55 | 1.51 | 1.72 | 0.436 | 1.59 |
| 0.25 | 5.01 | 5.18 | 1.67 | 1.12 | 0.249 | 1.23 | 0.196 | 0.0508 | 0.159 | 0.611 | 0.59 | 0.71 | 0.116 | 0.635 |
| 0.30 | 2.06 | 2.31 | 0.823 | 0.43 | 0.13 | 0.477 | 0.0711 | 0.0405 | 0.0554 | 0.229 | 0.22 | 0.274 | 0.0476 | 0.24 |
| 0.35 | 1 | 1.08 | 0.395 | 0.199 | 0.117 | 0.215 | 0.0448 | 0.043 | 0.0332 | 0.0907 | 0.0873 | 0.108 | 0.0353 | 0.0945 |
| 0.40 | 0.629 | 0.576 | 0.204 | 0.136 | 0.148 | 0.114 | 0.0442 | 0.0489 | 0.0305 | 0.0451 | 0.0436 | 0.0495 | 0.0341 | 0.0441 |
| 0.45 | 0.533 | 0.39 | 0.137 | 0.15 | 0.209 | 0.0738 | 0.0514 | 0.0566 | 0.0325 | 0.0341 | 0.0314 | 0.0321 | 0.0346 | 0.0281 |
| 0.50 | 0.576 | 0.362 | 0.14 | 0.213 | 0.307 | 0.0629 | 0.063 | 0.0664 | 0.0351 | 0.0375 | 0.0294 | 0.0323 | 0.0343 | 0.0236 |
| 0.55 | 0.719 | 0.432 | 0.198 | 0.329 | 0.459 | 0.073 | 0.0785 | 0.0809 | 0.0371 | 0.0515 | 0.0304 | 0.0426 | 0.0328 | 0.0227 |
| 0.60 | 0.95 | 0.596 | 0.318 | 0.517 | 0.688 | 0.113 | 0.103 | 0.108 | 0.0379 | 0.0818 | 0.0317 | 0.0659 | 0.031 | 0.0237 |
| 0.65 | 1.27 | 0.867 | 0.532 | 0.806 | 1.01 | 0.215 | 0.149 | 0.163 | 0.0375 | 0.152 | 0.0322 | 0.114 | 0.0314 | 0.0286 |
| 0.70 | 1.65 | 1.25 | 0.879 | 1.21 | 1.44 | 0.48 | 0.248 | 0.295 | 0.037 | 0.327 | 0.0324 | 0.218 | 0.0439 | 0.0497 |
| 0.75 | 2.02 | 1.71 | 1.38 | 1.7 | 1.88 | 1.24 | 0.543 | 0.687 | 0.0425 | 0.853 | 0.0371 | 0.504 | 0.113 | 0.144 |
| 0.80 | 2.86 | 2.19 | 1.91 | 2.18 | 2.43 | 3.54 | 1.6 | 2.05 | 0.0868 | 2.58 | 0.0736 | 1.47 | 0.435 | 0.544 |
| 0.85 | 9.24 | 4.93 | 2.98 | 4.57 | 6.31 | 9.92 | 6.34 | 7.82 | 0.369 | 8.13 | 0.317 | 5.74 | 1.92 | 2.29 |

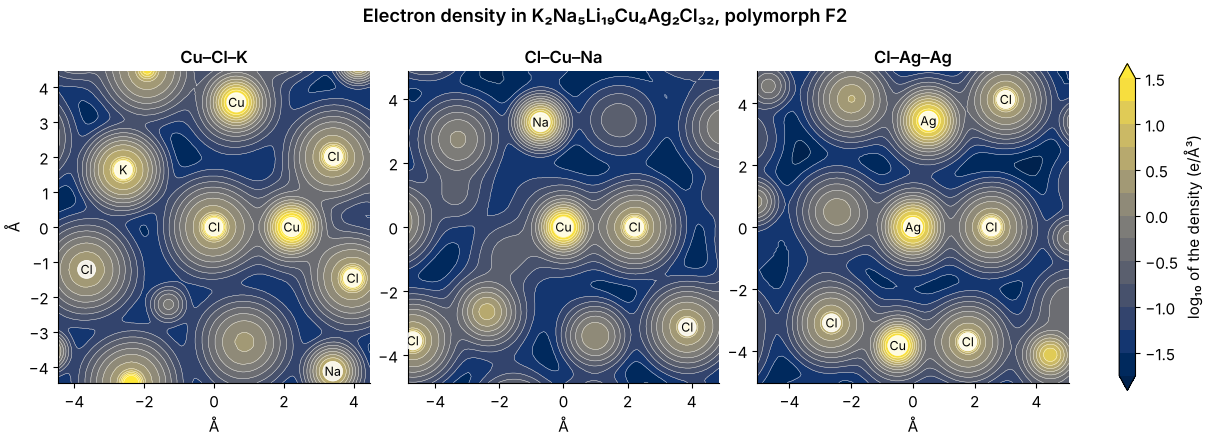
Ordering F2-1 (P1). The density of all electrons in planes through Cu–Cl–K, Cl–Cu–Na and Cl–Ag–Ag, with contours a quarter of a decade apart. Atoms within 0.35 Å of a plane are labelled.

The electron localisation function, ELF, is near 1 where electrons pair, 0.5 in a uniform gas, and near 0 between closed shells. It was found from the smooth valence orbitals on a grid of 60×64×80 points, so it is only qualitative near a nucleus, and means nothing inside the cores. These are its values along the same lines.

| Share | Cu–Cl | Ag–Cl | K–Cl | Na–Cl | Li–Cl | Ag–Ag | Na–Cu | Li–Cu | Na–Li | K–Ag | K–Li | K–Cu | Na–Na | K–Na |
| --- | --- | --- | --- | --- | --- | --- | --- | --- | --- | --- | --- | --- | --- | --- |
| 0.25 | 0.09 | 0.59 | 0.86 | 0.34 | 0.17 | 0.42 | 0.12 | 0.00 | 0.11 | 0.80 | 0.78 | 0.82 | 0.05 | 0.80 |
| 0.30 | 0.14 | 0.48 | 0.80 | 0.20 | 0.02 | 0.27 | 0.01 | 0.01 | 0.01 | 0.52 | 0.48 | 0.62 | 0.01 | 0.55 |
| 0.35 | 0.14 | 0.31 | 0.53 | 0.04 | 0.04 | 0.18 | 0.01 | 0.03 | 0.01 | 0.12 | 0.10 | 0.22 | 0.01 | 0.15 |
| 0.40 | 0.12 | 0.17 | 0.16 | 0.03 | 0.26 | 0.11 | 0.02 | 0.04 | 0.02 | 0.02 | 0.02 | 0.03 | 0.02 | 0.03 |
| 0.45 | 0.19 | 0.11 | 0.05 | 0.12 | 0.64 | 0.06 | 0.04 | 0.04 | 0.02 | 0.01 | 0.02 | 0.01 | 0.03 | 0.01 |
| 0.50 | 0.43 | 0.18 | 0.09 | 0.48 | 0.81 | 0.05 | 0.05 | 0.06 | 0.03 | 0.03 | 0.03 | 0.02 | 0.03 | 0.01 |
| 0.55 | 0.69 | 0.43 | 0.37 | 0.76 | 0.85 | 0.06 | 0.07 | 0.07 | 0.03 | 0.06 | 0.05 | 0.06 | 0.02 | 0.01 |
| 0.60 | 0.82 | 0.69 | 0.71 | 0.84 | 0.88 | 0.11 | 0.09 | 0.08 | 0.03 | 0.09 | 0.06 | 0.12 | 0.02 | 0.01 |
| 0.65 | 0.86 | 0.83 | 0.83 | 0.88 | 0.89 | 0.18 | 0.11 | 0.11 | 0.03 | 0.14 | 0.06 | 0.17 | 0.01 | 0.01 |
| 0.70 | 0.85 | 0.86 | 0.87 | 0.89 | 0.89 | 0.28 | 0.12 | 0.13 | 0.02 | 0.21 | 0.03 | 0.19 | 0.01 | 0.01 |
| 0.75 | 0.80 | 0.84 | 0.88 | 0.87 | 0.85 | 0.42 | 0.16 | 0.19 | 0.01 | 0.35 | 0.01 | 0.21 | 0.06 | 0.10 |

| Pair | Mean ELF where the density is least |
| --- | --- |
| Cu–Cl | 0.19 |
| Ag–Cl | 0.12 |
| K–Cl | 0.04 |
| Na–Cl | 0.02 |
| Li–Cl | 0.01 |
| Ag–Ag | 0.05 |
| Na–Cu | 0.02 |
| Li–Cu | 0.01 |
| Na–Li | 0.01 |
| K–Ag | 0.01 |
| K–Li | 0.03 |
| K–Cu | 0.01 |
| Na–Na | 0.02 |
| K–Na | 0.01 |

Its maxima above 0.6 that lie over 0.45 Å from every nucleus mark bonding pairs, lone pairs, or the closed outer shell of an anion or a cation. One this close to a heavy atom can lie inside its core. In a void with almost no density the function is unreliable. Those over 0.5 Å beyond the nearest atom's covalent radius aren't listed. This is the highest beside each site.

| Nearest site | ELF | Fractional position | Distance (Å) | Next nearest | Its distance (Å) |
| --- | --- | --- | --- | --- | --- |
| Cl10 | 0.90 | 0.767 0.438 0.600 | 0.80 | Li15 | 1.83 |
| Cl1 | 0.90 | 0.533 0.656 0.812 | 0.79 | Na4 | 2.06 |
| Cl31 | 0.90 | 0.883 0.453 0.925 | 0.82 | Li8 | 1.84 |
| Cl12 | 0.90 | 0.867 0.047 0.912 | 0.80 | Na1 | 1.94 |
| Cl5 | 0.90 | 0.783 0.969 0.600 | 0.81 | Li18 | 1.73 |
| Cl2 | 0.89 | 0.233 0.875 0.975 | 0.83 | Li11 | 1.92 |
| Cl16 | 0.89 | 0.033 0.359 0.625 | 0.83 | Li15 | 1.66 |
| Cl3 | 0.89 | 0.167 0.828 0.650 | 0.81 | Li16 | 1.66 |
| Cl29 | 0.89 | 0.283 0.453 0.888 | 0.82 | Na3 | 1.98 |
| Cl14 | 0.89 | 0.967 0.641 0.575 | 0.77 | Na5 | 2.05 |
| Cl9 | 0.89 | 0.033 0.203 0.462 | 0.83 | Li19 | 1.61 |
| Cl25 | 0.89 | 0.833 0.172 0.100 | 0.81 | Li4 | 1.62 |
| Cl30 | 0.89 | 0.917 0.594 0.050 | 0.77 | Li8 | 1.80 |
| Cl7 | 0.89 | 0.417 0.062 0.538 | 0.85 | Li14 | 1.65 |
| Cl6 | 0.89 | 0.483 0.156 0.825 | 0.81 | Na2 | 2.04 |
| Cl8 | 0.89 | 0.467 0.812 0.025 | 0.81 | Li11 | 1.71 |
| Cl11 | 0.89 | 0.567 0.406 0.450 | 0.82 | Li12 | 1.73 |
| Cl24 | 0.89 | 0.483 0.828 0.488 | 0.77 | Li16 | 1.75 |
| Cl27 | 0.89 | 0.567 0.234 0.975 | 0.80 | Na2 | 1.84 |
| Cl23 | 0.89 | 0.350 0.016 0.162 | 0.81 | Li2 | 1.70 |
| Cl21 | 0.89 | 0.600 0.922 0.212 | 0.80 | Li2 | 1.71 |
| Cl4 | 0.89 | 0.233 0.547 0.162 | 0.81 | Li9 | 1.78 |
| Cl19 | 0.89 | 0.117 0.766 0.288 | 0.85 | Li1 | 1.67 |
| Cl26 | 0.88 | 0.733 0.391 0.225 | 0.84 | Li5 | 1.70 |
| Cl20 | 0.88 | 0.400 0.578 0.538 | 0.81 | Li12 | 1.73 |
| Cl32 | 0.88 | 0.067 0.375 0.238 | 0.76 | Li9 | 1.81 |
| Cl28 | 0.88 | 0.733 0.062 0.388 | 0.81 | Li14 | 1.69 |
| Cl15 | 0.88 | 0.817 0.641 0.338 | 0.78 | Li13 | 1.82 |
| Cl18 | 0.88 | 0.183 0.859 0.400 | 0.80 | Li1 | 1.75 |
| Cl13 | 0.88 | 0.233 0.391 0.450 | 0.79 | Li17 | 1.77 |
| Cl17 | 0.88 | 0.433 0.766 0.275 | 0.77 | Li2 | 1.82 |
| Cl22 | 0.88 | 0.433 0.109 0.288 | 0.78 | Li2 | 1.81 |
| K2 | 0.88 | 0.767 0.781 0.825 | 0.67 | Cl31 | 2.73 |
| K1 | 0.88 | 0.100 0.250 0.888 | 0.66 | Cl16 | 2.64 |
| Ag2 | 0.63 | 0.050 0.125 0.700 | 0.51 | Cl16 | 2.08 |
| Ag1 | 0.63 | 0.367 0.969 0.738 | 0.52 | Cl7 | 2.21 |

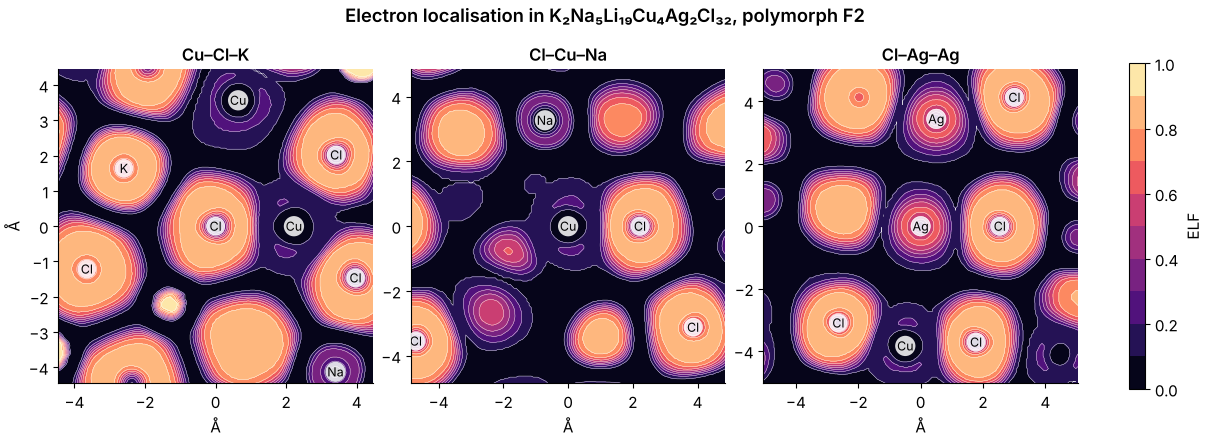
Ordering F2-1 (P1). The electron localisation function of the valence electrons in planes through Cu–Cl–K, Cl–Cu–Na and Cl–Ag–Ag. Atoms within 0.35 Å of a plane are labelled, and values inside their cores mean nothing. Any specks or ragged edges where the density is low are numerical noise.

VASP averages an electron's electrostatic energy in the smooth density over a small sphere round each nucleus. Between atoms of one element, a lower energy tends to bind the core electrons more tightly. It isn't a core level, which also feels exchange and correlation, and the true shape of the atom's own shells inside its sphere. So calculated core levels can split by more or less. These are VASP's values in eV, with the atoms in order of atomic number.

```
 average (electrostatic) potential at core
       1 -43.0747       2 -42.9335       3 -42.7770       4 -42.8525       5 -42.9618
       6 -43.0126       7 -42.9391       8 -42.9511       9 -42.9708      10 -42.9923
      11 -43.0848      12 -43.0916      13 -43.0328      14 -42.8962      15 -42.9449
      16 -43.0244      17 -43.0415      18 -42.8873      19 -42.8768      20 -50.6852
      21 -50.6551      22 -50.8733      23 -50.6953      24 -50.8309      25-151.1428
      26-151.2004      27-150.7308      28-150.8216      29-150.8376      30-150.9602
      31-150.7385      32-150.5469      33-150.5069      34-151.1932      35-150.8507
      36-151.0108      37-150.6919      38-151.0699      39-150.6801      40-150.8152
      41-150.7668      42-150.7209      43-150.6612      44-150.6926      45-150.6053
      46-150.7067      47-150.5853      48-150.8760      49-150.3178      50-150.6721
      51-150.4292      52-150.5617      53-150.8894      54-150.8875      55-150.9254
      56-150.6505      57 -83.1152      58 -83.2204      59 -60.1417      60 -60.1344
      61 -60.1931      62 -59.8835      63 -95.5068      64 -95.4454
```

| Site | Energy at the core (eV) | Below the element's mean (eV) | Madelung potential of the Bader charges (V) | Of the nominal charges (V) |
| --- | --- | --- | --- | --- |
| K1 | -83.115 | -0.05 | -6.28 | -7.40 |
| K2 | -83.220 | +0.05 | -6.21 | -7.12 |
| Na1 | -50.685 | -0.06 | -7.61 | -8.91 |
| Na2 | -50.655 | -0.09 | -7.80 | -9.03 |
| Na3 | -50.873 | +0.13 | -7.49 | -8.73 |
| Na4 | -50.695 | -0.05 | -7.77 | -9.01 |
| Na5 | -50.831 | +0.08 | -7.51 | -8.92 |
| Li1 | -43.075 | +0.11 | -8.71 | -10.05 |
| Li2 | -42.934 | -0.03 | -8.90 | -10.19 |
| Li3 | -42.777 | -0.19 | -9.00 | -10.26 |
| Li4 | -42.852 | -0.11 | -9.10 | -10.33 |
| Li5 | -42.962 | 0.00 | -8.90 | -10.08 |
| Li6 | -43.013 | +0.05 | -8.76 | -9.90 |
| Li7 | -42.939 | -0.03 | -8.95 | -10.28 |
| Li8 | -42.951 | -0.01 | -8.84 | -10.07 |
| Li9 | -42.971 | +0.01 | -8.84 | -10.01 |
| Li10 | -42.992 | +0.03 | -8.89 | -10.15 |
| Li11 | -43.085 | +0.12 | -8.72 | -9.85 |
| Li12 | -43.092 | +0.13 | -8.81 | -9.99 |
| Li13 | -43.033 | +0.07 | -8.84 | -10.08 |
| Li14 | -42.896 | -0.07 | -8.98 | -10.06 |
| Li15 | -42.945 | -0.02 | -9.06 | -10.23 |
| Li16 | -43.024 | +0.06 | -8.86 | -9.96 |
| Li17 | -43.041 | +0.08 | -8.81 | -9.84 |
| Li18 | -42.887 | -0.08 | -8.83 | -9.94 |
| Li19 | -42.877 | -0.09 | -8.93 | -10.15 |
| Cu1 | -60.142 | +0.05 | -6.93 | -9.82 |
| Cu2 | -60.134 | +0.05 | -6.92 | -9.95 |
| Cu3 | -60.193 | +0.10 | -6.72 | -9.82 |
| Cu4 | -59.883 | -0.20 | -7.23 | -9.97 |
| Ag1 | -95.507 | +0.03 | -5.96 | -8.49 |
| Ag2 | -95.445 | -0.03 | -5.97 | -8.35 |
| Cl1 | -151.143 | +0.37 | +6.34 | +9.42 |
| Cl2 | -151.200 | +0.43 | +6.65 | +9.87 |
| Cl3 | -150.731 | -0.04 | +7.35 | +9.49 |
| Cl4 | -150.822 | +0.05 | +8.36 | +9.68 |
| Cl5 | -150.838 | +0.06 | +7.02 | +9.76 |
| Cl6 | -150.960 | +0.19 | +6.96 | +9.58 |
| Cl7 | -150.738 | -0.03 | +7.69 | +9.59 |
| Cl8 | -150.547 | -0.23 | +8.12 | +9.40 |
| Cl9 | -150.507 | -0.27 | +8.03 | +9.52 |
| Cl10 | -151.193 | +0.42 | +6.88 | +9.79 |
| Cl11 | -150.851 | +0.08 | +8.54 | +9.72 |
| Cl12 | -151.011 | +0.24 | +6.49 | +9.63 |
| Cl13 | -150.692 | -0.08 | +9.03 | +9.46 |
| Cl14 | -151.070 | +0.30 | +7.68 | +9.42 |
| Cl15 | -150.680 | -0.09 | +8.91 | +9.34 |
| Cl16 | -150.815 | +0.04 | +7.50 | +9.71 |
| Cl17 | -150.767 | -0.01 | +9.20 | +9.61 |
| Cl18 | -150.721 | -0.05 | +9.12 | +9.54 |
| Cl19 | -150.661 | -0.11 | +8.87 | +9.42 |
| Cl20 | -150.693 | -0.08 | +8.68 | +9.27 |
| Cl21 | -150.605 | -0.17 | +8.68 | +9.32 |
| Cl22 | -150.707 | -0.07 | +9.04 | +9.47 |
| Cl23 | -150.585 | -0.19 | +8.60 | +9.32 |
| Cl24 | -150.876 | +0.10 | +8.44 | +9.63 |
| Cl25 | -150.318 | -0.46 | +8.36 | +9.28 |
| Cl26 | -150.672 | -0.10 | +8.86 | +9.37 |
| Cl27 | -150.429 | -0.34 | +8.13 | +9.24 |
| Cl28 | -150.562 | -0.21 | +8.86 | +9.36 |
| Cl29 | -150.889 | +0.12 | +7.24 | +9.24 |
| Cl30 | -150.887 | +0.11 | +8.18 | +9.71 |
| Cl31 | -150.925 | +0.15 | +7.12 | +9.39 |
| Cl32 | -150.650 | -0.12 | +8.99 | +9.49 |

The Madelung potentials are Ewald sums over point charges at the other nuclei. A higher one binds electrons more tightly, but it leaves out the atom's own charge and the shapes of its neighbours, so it need not follow small shifts. Their energy, E = ½ Σ qV, is -3.45 eV per atom with the Bader charges and -4.77 with the nominal ones.

### Means over the orderings

The weights are scaled to add to one: 0.754 and 0.246. The spread is the weighted standard deviation.

| Element | Bader charge (e) | Spread between orderings (e) | Volume (Å³) |
| --- | --- | --- | --- |
| K | +0.832 | 0.001 | 18.86 |
| Na | +0.868 | 0.000 | 8.72 |
| Li | +0.914 | 0.000 | 3.73 |
| Cu | +0.628 | 0.005 | 14.28 |
| Ag | +0.588 | 0.000 | 19.86 |
| Cl | -0.846 | 0.000 | 29.43 |

| Pair | Distance (Å) | Least density (e/Å³) | Orderings that have it |
| --- | --- | --- | --- |
| Cu–Cl | 2.371 | 0.396 | F2-210 (P1) and F2-1 (P1) |
| Ag–Cl | 2.755 | 0.239 | F2-210 (P1) and F2-1 (P1) |
| K–Cl | 3.009 | 0.106 | F2-210 (P1) and F2-1 (P1) |
| Na–Cl | 2.742 | 0.095 | F2-210 (P1) and F2-1 (P1) |
| Li–Cl | 2.573 | 0.076 | F2-210 (P1) and F2-1 (P1) |
| Li–Cu | 3.336 | 0.041 | F2-210 (P1) and F2-1 (P1) |
| Na–Cu | 3.431 | 0.040 | F2-210 (P1) and F2-1 (P1) |
| K–Cu | 3.721 | 0.032 | F2-210 (P1) and F2-1 (P1) |
| Na–Na | 3.713 | 0.031 | F2-210 (P1) and F2-1 (P1) |
| K–Ag | 3.770 | 0.031 | F2-210 (P1) and F2-1 (P1) |
| Na–Ag | 3.754 | 0.031 | F2-210 (P1) |
| K–Li | 3.738 | 0.029 | F2-210 (P1) and F2-1 (P1) |
| K–Na | 3.880 | 0.021 | F2-210 (P1) and F2-1 (P1) |
| Ag–Ag | 3.477 | 0.063 | F2-1 (P1) |
| Na–Li | 3.634 | 0.030 | F2-1 (P1) |

## Elastic constants of K2Na5Li19Cu4Ag2Cl32, polymorph F2

The elastic tensor says how hard the crystal is to deform in each way, and so whether it is mechanically stable, how stiff a polycrystal or a film of it would be, and how fast sound travels in it. It is found here by straining the cell a little, relaxing the atoms and reading the stress.

This polymorph has several orderings, and the values are for one of them: F2-210, 64 atoms in P1, standing for 75% of the weight at 300 K.

### The set-up

The calculations are in VASP, with the projector augmented-wave method, plane waves up to 600 eV and r²SCAN+rVV10. The cell has 64 atoms, and its k-mesh is 2×2×2, centred on Γ. There is no spin polarisation or spin–orbit coupling. Every distorted cell keeps that mesh and the same Fourier grids, of which the finer is 250×270×360, so that the errors of the grids cancel between cells. VASP calculates one fixed geometry at a time, which is called a point, and a quasi-Newton optimiser outside it moves the atoms between points, with a first guess at the curvatures that it corrects as it goes. The first point of a run starts from rough orbitals in PBE.

These settings move the minimum a little, so the cell was relaxed again, from where an earlier relaxation had ended, and then the atoms alone. The points' volumes were 1189.83, 1213.78, 1190.10, 1190.93, 1190.63, 1190.14, 1189.96, 1190.62, 1190.39, 1190.26, 1190.26, 1190.26, 1190.26, 1190.26, 1190.26, 1190.26, 1190.26, 1190.26, 1190.26 and 1190.26 Å³. The second is a deliberate change, which tests the stress against the energy. A soft crystal's stress depends strongly on where its atoms sit, so the limit on forces is 3 meV/Å, or 6 after eight points. A relaxation that never meets its limits ends by calculating its best geometry again. VASP's input for the last of these points was:

```
ENCUT = 600
PREC = Normal
LASPH = True
GGA_COMPAT = False
LMAXMIX = 6
LREAL = False
ISIF = 2
ALGO = Normal
EDIFF = 3.2e-06
NELM = 100
NELMIN = 14
NBANDS = 266
ISMEAR = 0
SIGMA = 0.03
NGXF = 250
NGYF = 270
NGZF = 360
NGX = 64
NGY = 72
NGZ = 90
AMIX = 0.4
AMIX_MAG = 0.6
BMIX_MAG = 0.3
AMIN = 0.1
METAGGA = R2SCAN
LUSE_VDW = True
IVDW_NL = 2
BPARAM = 11.95
CPARAM = 0.0093
```

At the first point the electrons settled in these cycles, whose columns are the step, the energy in eV, its change, the change of the band energy, the number of evaluations, and the residuals of the orbitals and of the density:

```
DAV:   1    -0.489435912906E+03   -0.48944E+03   -0.12163E+01  5312   0.131E+01    0.705E+00
DAV:   2    -0.489378050307E+03    0.57863E-01   -0.24216E+00  6272   0.106E+01    0.445E+00
DAV:   3    -0.489389756635E+03   -0.11706E-01   -0.53019E-01  7144   0.376E+00    0.295E+00
DAV:   4    -0.489392272627E+03   -0.25160E-02   -0.95672E-02  6992   0.171E+00    0.571E-01
DAV:   5    -0.489394389178E+03   -0.21166E-02   -0.52007E-02  6992   0.953E-01    0.438E-01
DAV:   6    -0.489393713983E+03    0.67519E-03   -0.54809E-03  7376   0.326E-01    0.318E-01
DAV:   7    -0.489393039361E+03    0.67462E-03   -0.17553E-03  6832   0.116E-01    0.190E-01
DAV:   8    -0.489392636652E+03    0.40271E-03   -0.11355E-03  6760   0.150E-01    0.873E-02
DAV:   9    -0.489392556291E+03    0.80361E-04   -0.23756E-04  7152   0.886E-02    0.836E-02
DAV:  10    -0.489392527225E+03    0.29066E-04   -0.13144E-04  6608   0.345E-02    0.558E-02
DAV:  11    -0.489392521009E+03    0.62164E-05   -0.48220E-05  6776   0.426E-02    0.263E-02
DAV:  12    -0.489392477095E+03    0.43914E-04   -0.16775E-05  4704   0.357E-02    0.851E-03
DAV:  13    -0.489392479574E+03   -0.24791E-05   -0.64229E-05  5912   0.190E-02    0.126E-02
DAV:  14    -0.489392480235E+03   -0.66114E-06   -0.92192E-06  4016   0.128E-02
```

For each point the next listing has VASP's last cycle, its energy in eV and its stress, and then the largest force. The stress is in kbar, in the order xx, yy, zz, xy, yz, zx, and is positive in compression. Below, stresses are multiplied by −0.1, to be in GPa and positive in tension, and are put in the order xx, yy, zz, yz, xz, xy.

```
point 1
DAV:  14    -0.489392480235E+03   -0.66114E-06   -0.92192E-06  4016   0.128E-02
   1 F= -.48939248E+03 E0= -.48939248E+03  d E =-.326877E-12
  in kB      -1.02018    -1.13239    -1.10318    -0.02767     0.02932     0.02685
  largest force 35.6 meV/Å
point 2
DAV:  13    -0.489349229624E+03   -0.19496E-05   -0.32395E-06  2976   0.101E-02
   1 F= -.48934923E+03 E0= -.48934923E+03  d E =-.370702E-67
  in kB      -7.11621    -7.21454    -7.15631    -0.05894    -0.00351     0.06203
  largest force 43.8 meV/Å
point 3
DAV:  11    -0.489394746023E+03   -0.31378E-06   -0.85239E-06  3512   0.192E-02
   1 F= -.48939475E+03 E0= -.48939475E+03  d E =-.140702E-72
  in kB      -1.20460    -1.20654    -1.23595    -0.00675     0.00790     0.03178
  largest force 29.2 meV/Å
point 4
DAV:   8    -0.489395550651E+03    0.26123E-06   -0.78307E-06  3840   0.165E-02
   1 F= -.48939555E+03 E0= -.48939555E+03  d E =-.777643E-71
  in kB      -1.38529    -1.36000    -1.32247    -0.01365    -0.00505     0.01043
  largest force 16.2 meV/Å
point 5
DAV:  10    -0.489395181659E+03   -0.70521E-06   -0.11681E-05  4160   0.145E-02
   1 F= -.48939518E+03 E0= -.48939518E+03  d E =-.382850E-69
  in kB      -1.29731    -1.26131    -1.28570     0.01691    -0.00378    -0.01734
  largest force 43.4 meV/Å
point 6
DAV:  10    -0.489395781236E+03   -0.18687E-05   -0.12856E-05  4344   0.131E-02
   1 F= -.48939578E+03 E0= -.48939578E+03  d E =-.284796E-67
  in kB      -1.17996    -1.17575    -1.22378     0.00897    -0.01086    -0.00699
  largest force 48.0 meV/Å
point 7
DAV:  10    -0.489395644420E+03   -0.18210E-05   -0.10022E-05  4104   0.139E-02
   1 F= -.48939564E+03 E0= -.48939564E+03  d E =-.604067E-65
  in kB      -1.11504    -1.15179    -1.18107     0.01028    -0.00272    -0.00822
  largest force 61.7 meV/Å
point 8
DAV:   8    -0.489395682128E+03   -0.57292E-06   -0.30972E-05  5528   0.233E-02
   1 F= -.48939568E+03 E0= -.48939568E+03  d E =-.142981E-62
  in kB      -1.31734    -1.32785    -1.29481    -0.03666     0.00910    -0.00588
  largest force 25.5 meV/Å
point 9
DAV:   8    -0.489395692227E+03   -0.14083E-05   -0.40330E-06  3440   0.104E-02
   1 F= -.48939569E+03 E0= -.48939569E+03  d E =-.496487E-61
  in kB      -1.21478    -1.20386    -1.20042     0.01070     0.01271    -0.00699
  largest force 20.0 meV/Å
point 10
DAV:   7    -0.489396028088E+03   -0.21621E-05   -0.22939E-05  5272   0.203E-02
   1 F= -.48939603E+03 E0= -.48939603E+03  d E =-.374052E-60
  in kB      -1.18662    -1.15412    -1.18057     0.00968    -0.01684     0.02748
  largest force 13.3 meV/Å
point 11
DAV:   5    -0.489396027635E+03    0.19070E-06   -0.95592E-07  2688   0.584E-03
   1 F= -.48939603E+03 E0= -.48939603E+03  d E =-.244992E-59
  in kB      -1.20435    -1.17713    -1.21717     0.00833    -0.01239     0.01057
  largest force 12.7 meV/Å
point 12
DAV:   8    -0.489395360301E+03   -0.36921E-06   -0.40524E-06  3624   0.108E-02
   1 F= -.48939536E+03 E0= -.48939536E+03  d E =-.422525E-58
  in kB      -1.18697    -1.22696    -1.16944    -0.01379     0.01358    -0.01669
  largest force 18.3 meV/Å
point 13
DAV:   8    -0.489396276043E+03   -0.10045E-05   -0.24777E-06  3248   0.948E-03
   1 F= -.48939628E+03 E0= -.48939628E+03  d E =-.229901E-57
  in kB      -1.19628    -1.20531    -1.21108    -0.00391    -0.00495     0.00237
  largest force 9.6 meV/Å
point 14
DAV:   7    -0.489396332688E+03   -0.81153E-06   -0.84736E-06  3832   0.126E-02
   1 F= -.48939633E+03 E0= -.48939633E+03  d E =-.800263E-57
  in kB      -1.18149    -1.19822    -1.22607    -0.00482     0.00242    -0.01735
  largest force 13.3 meV/Å
point 15
DAV:  14    -0.489396366117E+03    0.11319E-06   -0.10192E-07  2440   0.172E-03
   1 F= -.48939637E+03 E0= -.48939637E+03  d E =-.527022E-56
  in kB      -1.17068    -1.19792    -1.21010    -0.01188    -0.00859    -0.01933
  largest force 14.1 meV/Å
point 16
DAV:  14    -0.489396162078E+03    0.94544E-07   -0.21013E-07  2576   0.330E-03
   1 F= -.48939616E+03 E0= -.48939616E+03  d E =-.791876E-56
  in kB      -1.18534    -1.20533    -1.20860    -0.00811    -0.01952    -0.00337
  largest force 18.5 meV/Å
point 17
DAV:  14    -0.489396429942E+03   -0.30348E-07   -0.12430E-07  2528   0.182E-03
   1 F= -.48939643E+03 E0= -.48939643E+03  d E =-.282975E-55
  in kB      -1.18002    -1.19763    -1.21190    -0.00703    -0.00784    -0.01528
  largest force 7.7 meV/Å
point 18
DAV:  14    -0.489396450732E+03   -0.56629E-07   -0.34396E-08  2312   0.102E-03
   1 F= -.48939645E+03 E0= -.48939645E+03  d E =-.223545E-55
  in kB      -1.18168    -1.19566    -1.22432    -0.00682    -0.01110    -0.01614
  largest force 4.9 meV/Å
point 19
DAV:  14    -0.489396465084E+03    0.21333E-07   -0.83528E-08  2432   0.239E-03
   1 F= -.48939647E+03 E0= -.48939647E+03  d E =-.198762E-55
  in kB      -1.18865    -1.19472    -1.22779    -0.00510    -0.01412    -0.02604
  largest force 4.8 meV/Å
point 20
DAV:  14    -0.489396465164E+03    0.40018E-09   -0.21254E-09  2264   0.210E-04
   1 F= -.48939647E+03 E0= -.48939647E+03  d E =-.217055E-55
  in kB      -1.19006    -1.19615    -1.22915    -0.00511    -0.01414    -0.02604
  largest force 4.6 meV/Å
```

The last point's cell, and its atoms' positions in Å and forces in eV/Å, follow. The atoms are in the order 19 Li, 5 Na, 32 Cl, 2 K, 4 Cu and 2 Ag.

```
  volume of cell :     1190.26
      direct lattice vectors                 reciprocal lattice vectors
     9.776009837 -0.001937934 -0.000610574     0.102284903 -0.028016795 -0.012255314
     2.740752039 10.005762388  0.000666223     0.000017536  0.099940032 -0.036433572
     2.672796389  4.435388837 12.167891939     0.000005132 -0.000006878  0.082184884

 POSITION                                       TOTAL-FORCE (eV/Angst)
 -----------------------------------------------------------------------------------
      1.40993      1.70181      2.37794         0.000838      0.000301      0.001220
      7.70406      2.65000      1.80322         0.000176      0.000362      0.000431
      4.22236      3.55237      1.07365         0.001858     -0.000796     -0.000138
      6.18147      5.69699      3.18694         0.002176     -0.001392      0.000064
     10.43900      4.49613      0.39138         0.000753      0.001690     -0.001957
      2.74691      6.51831      2.48203         0.003377     -0.002150      0.002023
      8.99558      7.55877      1.80996        -0.000045     -0.000143      0.000116
      5.57421      8.57353      1.09379        -0.003122      0.001148     -0.003203
     11.91478      9.51236      0.30446        -0.000337      0.000873     -0.000113
      8.21783      4.93412     11.78543         0.000963     -0.000042      0.000320
      7.53987      7.72854      9.69181        -0.001263     -0.000914      0.003451
      9.59844      9.93235     11.79436        -0.001969     -0.000663      0.000296
      4.73813      5.88311     10.99046         0.000079      0.000109     -0.000101
     12.34918     11.87292     10.45802        -0.000110      0.000012     -0.000373
     11.00130      6.82051     10.43948        -0.000072      0.000766      0.000555
     10.17354      9.66074      8.38011         0.001220     -0.003308     -0.002461
      9.00739      4.77688      8.34173        -0.000683     -0.000274      0.000007
      8.89252     12.85784      9.69432        -0.000120      0.000127      0.000190
      2.64754      3.81311      8.90057        -0.000818      0.000234      0.000301
      4.88234      8.75017      4.79622        -0.000180      0.000275      0.000025
      6.85682     10.70328      7.23765        -0.000295      0.000040      0.000252
      3.21804      3.70254      4.86397        -0.000123     -0.000131      0.000039
      4.01954      8.79298      8.80835        -0.000328      0.000188     -0.000240
      6.11979     10.87668     11.12772        -0.000124      0.000172      0.000175
      8.26928     10.31445      9.63704        -0.000190     -0.000136     -0.000296
      6.84758     13.47334     11.07235        -0.000434      0.000119      0.000093
      4.72610     11.38643      8.95300         0.000214      0.000084     -0.000216
      4.90341      6.10597      1.13172         0.000150      0.000010      0.000190
     10.96961     12.24026      8.38675        -0.000192      0.000895     -0.000045
      6.89134      5.26747      9.65552         0.000007      0.000151      0.000172
      4.69168      3.27110      7.44529         0.000003      0.000077     -0.000029
     10.27838     12.44923     11.86178         0.000119      0.000102     -0.000109
     10.94773      3.94160      6.76772         0.000304     -0.000061      0.000110
      9.56379      7.19999      8.52320         0.000102      0.000232      0.000007
      7.89879      5.48379      5.68316         0.000186      0.000146      0.000031
     10.33301      4.31893     10.46587        -0.000165      0.000219      0.000104
      4.17502      6.18403      4.69275         0.000092     -0.000063      0.000224
     12.64829      9.72346      6.38408        -0.000137      0.000114     -0.000304
     10.43424      6.87998      3.70587        -0.000067     -0.000113      0.000033
      3.26741      6.21339      8.97336         0.000052     -0.000070     -0.000076
      7.00716      7.98016      3.26957        -0.000010      0.000268      0.000117
      6.04506     11.10613      4.60839        -0.000174      0.000027      0.000060
      3.44594      9.15667      2.45610         0.000050      0.000205     -0.000124
      6.17252      8.16457      7.27873        -0.000368      0.000081     -0.000288
      9.54993     10.16523      1.97259        -0.000111      0.000099      0.000429
      5.64690      3.31077      3.15833        -0.000080     -0.000206      0.000033
      3.44509      1.02201      1.00782         0.000061      0.000195     -0.000216
      9.19747      9.58525      6.01049        -0.000405      0.000146      0.000001
      9.72338      2.00475      0.32789        -0.000000      0.000070      0.000040
      8.31375      5.08786      1.67106         0.000147     -0.000084      0.000265
      8.90746      7.40289     11.87943        -0.000193      0.000019     -0.000424
      9.32148      2.45343      3.79691        -0.000209     -0.000167      0.000128
      5.47845      8.26384     11.05423         0.000009      0.000100     -0.000156
     11.04525      7.07979      0.37148         0.000056      0.000129      0.000193
     11.67303      9.37866     10.38380        -0.000359     -0.000038     -0.000188
      2.20497      4.07835      2.31815        -0.000187      0.000147     -0.000193
      7.04102      2.55469      5.67138         0.000117      0.000264     -0.000352
     11.51526      6.87286      6.39851        -0.000043     -0.000197      0.000134
      7.62697     10.94308      2.97493         0.000312      0.000002     -0.000097
      9.30481      4.78370      3.88789        -0.000069      0.000079      0.000112
      7.96459      7.77739      5.42837        -0.000104     -0.000361     -0.000132
     13.03693     11.82144      7.07482        -0.000211     -0.000106      0.000020
     11.12314      9.65990      4.08465         0.000339      0.000941      0.000054
      5.46984      5.68970      7.16695        -0.000465      0.000197     -0.000187
 -----------------------------------------------------------------------------------
    total drift:                               -0.010739     -0.013019      0.034960
```

This is the unstrained structure of polymorph F2. Reduced by its symmetry, with the conventional cell in Å and degrees and one atom of each site, it is:

```
P1; a 9.776, b 10.374, c 13.224, α 67.9, β 78.3, γ 74.7
K 0.579 0.049 0.466
K 0.907 0.454 0.526
Na 0.195 0.700 0.394
Na 0.313 0.806 0.595
Na 0.166 0.193 0.400
Na 0.057 0.558 0.724
Na 0.185 0.682 0.914
Li 0.067 0.083 0.195
Li 0.692 0.199 0.148
Li 0.319 0.316 0.088
Li 0.434 0.453 0.262
Li 0.937 0.435 0.032
Li 0.068 0.561 0.204
Li 0.686 0.690 0.149
Li 0.317 0.817 0.090
Li 0.948 0.940 0.025
Li 0.558 0.064 0.969
Li 0.436 0.419 0.797
Li 0.559 0.563 0.969
Li 0.185 0.188 0.903
Li 0.802 0.806 0.859
Li 0.806 0.301 0.858
Li 0.667 0.660 0.689
Li 0.685 0.174 0.686
Li 0.431 0.932 0.797
Li 0.055 0.057 0.731
Cu 0.437 0.985 0.244
Cu 0.770 0.337 0.320
Cu 0.530 0.580 0.446
Cu 0.916 0.924 0.581
Ag 0.817 0.817 0.336
Ag 0.312 0.308 0.589
Cl 0.439 0.680 0.792
Cl 0.187 0.943 0.910
Cl 0.055 0.812 0.736
Cl 0.317 0.569 0.093
Cl 0.676 0.918 0.689
Cl 0.439 0.175 0.794
Cl 0.297 0.056 0.612
Cl 0.557 0.812 0.975
Cl 0.926 0.148 0.556
Cl 0.672 0.409 0.700
Cl 0.585 0.341 0.467
Cl 0.808 0.051 0.860
Cl 0.196 0.447 0.386
Cl 0.943 0.739 0.525
Cl 0.829 0.553 0.305
Cl 0.050 0.294 0.737
Cl 0.453 0.679 0.269
Cl 0.251 0.942 0.379
Cl 0.066 0.826 0.202
Cl 0.313 0.551 0.598
Cl 0.668 0.944 0.162
Cl 0.446 0.216 0.260
Cl 0.311 0.065 0.083
Cl 0.599 0.739 0.494
Cl 0.934 0.189 0.027
Cl 0.687 0.448 0.137
Cl 0.558 0.307 0.976
Cl 0.838 0.107 0.312
Cl 0.193 0.423 0.908
Cl 0.927 0.694 0.031
Cl 0.804 0.559 0.853
Cl 0.083 0.323 0.190
K has 6 Cl at 2.90–3.07 Å; Na has 6 Cl at 2.62–3.00 Å; Li has 5 or 6 Cl at 2.37–2.97 Å; Cu has 4 Cl at 2.24–2.60 Å; Ag has 6 Cl at 2.56–2.97 Å.
```

Tensors and directions refer to the frame that has x along a and y in the plane of a and b. In it the conventional cell's vectors, in Å, are:

```
a = 9.7760 -0.0019 -0.0006
b = 2.7408 10.0058 0.0007
c = 2.6728 4.4354 12.1679
```

### The strained cells

Hooke's law in Voigt's notation is σ = C ε, where the indices 1 to 6 stand for xx, yy, zz, yz, xz and xy, and a shear is the engineering strain, twice the tensor's entry. The symmetry of this cell leaves 21 independent constants. Each strain gives six stresses, and 6 strains fix them all. Each is taken with both signs, and half the difference of the two stresses is used, which cancels the stress at rest and the term of second order. In each run the first point has the atoms carried along by the strain, and the later ones relax them at a fixed cell. The last geometry is calculated again, from its own orbitals, since the stress settles later than the energy. The forces' change between such repeats is their noise, and can take them a little over the limit.

Strain 1 is ε₁ = 1%.

```
point 1
DAV:  14    -0.489375281380E+03   -0.24076E-05   -0.15065E-05  4736   0.111E-02
   1 F= -.48937528E+03 E0= -.48937528E+03  d E =-.781260E-81
  in kB      -7.11166    -3.45925    -3.56425    -0.12501    -0.05638     0.26390
  largest force 63.2 meV/Å
point 2
DAV:  11    -0.489377515338E+03   -0.27023E-05   -0.65472E-06  3432   0.113E-02
   1 F= -.48937752E+03 E0= -.48937752E+03  d E =-.429593E-69
  in kB      -6.02343    -3.10886    -3.19139    -0.20134    -0.00022     0.04060
  largest force 21.9 meV/Å
point 3
DAV:   9    -0.489378103272E+03    0.81993E-07   -0.98534E-06  4056   0.215E-02
   1 F= -.48937810E+03 E0= -.48937810E+03  d E =-.453364E-64
  in kB      -5.98277    -3.10218    -3.20346    -0.22941    -0.01726     0.10477
  largest force 28.7 meV/Å
point 4
DAV:   9    -0.489378172553E+03    0.45815E-06   -0.28571E-05  5504   0.229E-02
   1 F= -.48937817E+03 E0= -.48937817E+03  d E =-.737073E-61
  in kB      -6.20359    -3.21835    -3.24117    -0.21325    -0.03535     0.18116
  largest force 33.6 meV/Å
point 5
DAV:  14    -0.489378436548E+03   -0.43540E-06   -0.13019E-06  2808   0.621E-03
   1 F= -.48937844E+03 E0= -.48937844E+03  d E =-.781677E-58
  in kB      -6.16555    -3.16902    -3.21307    -0.20245    -0.01138     0.15049
  largest force 18.4 meV/Å
point 6
DAV:  14    -0.489378091893E+03    0.14632E-06   -0.35663E-07  2632   0.460E-03
   1 F= -.48937809E+03 E0= -.48937809E+03  d E =-.735146E-55
  in kB      -6.14492    -3.15937    -3.25689    -0.19462     0.00744     0.06796
  largest force 20.3 meV/Å
point 7
DAV:  14    -0.489378087359E+03   -0.33493E-06   -0.52719E-06  3312   0.918E-03
   1 F= -.48937809E+03 E0= -.48937809E+03  d E =-.592959E-74
  in kB      -6.13764    -3.15364    -3.24785    -0.19505     0.00695     0.06902
  largest force 20.3 meV/Å
point 8
DAV:  14    -0.489377388787E+03   -0.22171E-06   -0.19895E-06  2984   0.514E-03
   1 F= -.48937739E+03 E0= -.48937739E+03  d E =-.363204E-58
  in kB      -6.09175    -3.16101    -3.24806    -0.20963    -0.01141     0.21520
  largest force 23.4 meV/Å
point 9
DAV:  14    -0.489378646975E+03    0.62930E-07   -0.15021E-06  2752   0.761E-03
   1 F= -.48937865E+03 E0= -.48937865E+03  d E =-.372574E-53
  in kB      -6.14434    -3.14393    -3.25981    -0.20015    -0.00181     0.10169
  largest force 11.4 meV/Å
point 10
DAV:  14    -0.489378597290E+03   -0.54762E-06   -0.23696E-07  2624   0.314E-03
   1 F= -.48937860E+03 E0= -.48937860E+03  d E =-.150637E-50
  in kB      -6.12855    -3.13563    -3.20742    -0.21237    -0.02026     0.11931
  largest force 17.7 meV/Å
point 11
DAV:  14    -0.489378898318E+03    0.32408E-06   -0.14318E-07  2576   0.293E-03
   1 F= -.48937890E+03 E0= -.48937890E+03  d E =-.433520E-49
  in kB      -6.14087    -3.13900    -3.26012    -0.19480    -0.00884     0.11957
  largest force 12.2 meV/Å
point 12
DAV:  14    -0.489378611710E+03   -0.73412E-06   -0.24222E-07  2624   0.298E-03
   1 F= -.48937861E+03 E0= -.48937861E+03  d E =-.273780E-48
  in kB      -6.12080    -3.11525    -3.19857    -0.20518    -0.02559     0.10412
  largest force 23.7 meV/Å
point 13
DAV:  14    -0.489378988229E+03    0.22182E-06   -0.14559E-07  2536   0.263E-03
   1 F= -.48937899E+03 E0= -.48937899E+03  d E =-.157592E-47
  in kB      -6.13577    -3.13410    -3.25217    -0.19942    -0.01295     0.12454
  largest force 6.9 meV/Å
point 14
DAV:  14    -0.489378945944E+03   -0.10095E-06   -0.79647E-08  2432   0.147E-03
   1 F= -.48937895E+03 E0= -.48937895E+03  d E =-.325519E-47
  in kB      -6.13160    -3.12215    -3.24555    -0.20284    -0.01522     0.11978
  largest force 15.8 meV/Å
point 15
DAV:  14    -0.489378982294E+03    0.49928E-07   -0.85820E-08  2448   0.147E-03
   1 F= -.48937898E+03 E0= -.48937898E+03  d E =-.483148E-47
  in kB      -6.11625    -3.12415    -3.23212    -0.21037    -0.02273     0.12356
  largest force 9.1 meV/Å
point 16
DAV:  14    -0.489378829564E+03    0.46534E-06   -0.16259E-07  2496   0.257E-03
   1 F= -.48937883E+03 E0= -.48937883E+03  d E =-.107483E-46
  in kB      -6.13830    -3.13359    -3.26138    -0.20323    -0.02479     0.12358
  largest force 21.8 meV/Å
point 17
DAV:  14    -0.489378994919E+03   -0.35880E-06   -0.94956E-08  2464   0.161E-03
   1 F= -.48937899E+03 E0= -.48937899E+03  d E =-.872801E-47
  in kB      -6.12577    -3.11844    -3.23120    -0.20879    -0.01780     0.13399
  largest force 9.6 meV/Å
point 18
DAV:  14    -0.489378715051E+03    0.36162E-08   -0.16464E-07  2576   0.244E-03
   1 F= -.48937872E+03 E0= -.48937872E+03  d E =-.134924E-46
  in kB      -6.11610    -3.10426    -3.27439    -0.19502    -0.01732     0.10954
  largest force 16.7 meV/Å
point 19
DAV:  14    -0.489379029940E+03   -0.12830E-06   -0.13629E-07  2528   0.216E-03
   1 F= -.48937903E+03 E0= -.48937903E+03  d E =-.147613E-46
  in kB      -6.12287    -3.11923    -3.24379    -0.20734    -0.02024     0.12564
  largest force 4.4 meV/Å
point 20
DAV:  14    -0.489379029964E+03   -0.58208E-09   -0.18999E-09  2264   0.226E-04
   1 F= -.48937903E+03 E0= -.48937903E+03  d E =-.161028E-46
  in kB      -6.12254    -3.11910    -3.24347    -0.20745    -0.02019     0.12560
  largest force 4.3 meV/Å
```

The last point's cell, positions and forces are:

```
  volume of cell :     1202.17
      direct lattice vectors                 reciprocal lattice vectors
     9.873769900 -0.001937900 -0.000610600     0.101272182 -0.028016794 -0.012255315
     2.768159500 10.005762400  0.000666200     0.000017362  0.099940032 -0.036433572
     2.699524400  4.435388800 12.167891900     0.000005081 -0.000006878  0.082184884

 POSITION                                       TOTAL-FORCE (eV/Angst)
 -----------------------------------------------------------------------------------
      1.39522      1.70656      2.37249         0.000719      0.000292      0.000355
      7.77142      2.65361      1.80463        -0.002090     -0.003817      0.000107
      4.26236      3.55063      1.07593         0.001700      0.000990      0.000777
      6.21504      5.70176      3.18482         0.000133      0.000508      0.000559
     10.53719      4.49824      0.39578         0.000557     -0.000885     -0.000132
      2.76823      6.51499      2.48482         0.001652      0.001901      0.000943
      9.07725      7.55802      1.81711         0.000194      0.000354     -0.000147
      5.62789      8.57337      1.09199         0.000544      0.001101      0.001973
     12.04824      9.50264      0.28336        -0.000322      0.000205     -0.000497
      8.28945      4.92494     11.79704        -0.000381     -0.000320      0.000670
      7.62376      7.71113      9.71427         0.001222     -0.001472      0.001776
      9.70386      9.92679     11.79935         0.000067      0.000156      0.000093
      4.77934      5.88220     10.99066         0.000169     -0.000341      0.000613
     12.48018     11.87469     10.45524        -0.000036      0.000168     -0.000099
     11.11970      6.81456     10.43313        -0.000444     -0.000135     -0.000365
     10.27275      9.65931      8.38255        -0.000843     -0.000910     -0.001570
      9.09446      4.78821      8.33987        -0.001022     -0.000119     -0.001683
      8.99603     12.85676      9.68986         0.000092     -0.000137     -0.000221
      2.68266      3.80990      8.87345        -0.000301     -0.000021      0.000052
      4.92928      8.75580      4.79259         0.000029      0.000092     -0.000078
      6.94838     10.70118      7.23951        -0.000061      0.000023     -0.000025
      3.25802      3.70145      4.86205         0.000161      0.000222      0.000025
      4.06808      8.79610      8.80283         0.000114      0.000105     -0.000104
      6.18621     10.87456     11.11984        -0.000072      0.000029     -0.000056
      8.36388     10.32001      9.64082        -0.000093      0.000184     -0.000018
      6.92282     13.47364     11.06693        -0.000056     -0.000097     -0.000149
      4.78608     11.38649      8.94111         0.000008      0.000028     -0.000107
      4.94856      6.11067      1.12929         0.000161      0.000031     -0.000018
     11.09257     12.24350      8.38258        -0.000064     -0.000226     -0.000068
      6.96602      5.26525      9.65736        -0.000120     -0.000145      0.000116
      4.75116      3.27592      7.43951        -0.000054     -0.000047     -0.000142
     10.38468     12.44906     11.86593        -0.000087     -0.000106     -0.000137
     11.06850      3.93881      6.76364        -0.000089      0.000104     -0.000199
      9.66093      7.20107      8.53189        -0.000175      0.000037     -0.000042
      7.98709      5.48502      5.70508        -0.000396      0.000067     -0.000062
     10.43650      4.31887     10.46868        -0.000067      0.000088     -0.000035
      4.20411      6.19083      4.69724        -0.000196      0.000216      0.000038
     12.77495      9.72727      6.37363         0.000029      0.000064     -0.000268
     10.53483      6.87200      3.70119        -0.000361      0.000167      0.000089
      3.30084      6.21406      8.96684        -0.000139      0.000068      0.000051
      7.07079      7.96745      3.28157        -0.000116     -0.000106     -0.000183
      6.11933     11.10250      4.61640        -0.000190      0.000178     -0.000548
      3.47196      9.16170      2.45523        -0.000107     -0.000240      0.000054
      6.23538      8.16664      7.27073        -0.000003      0.000111     -0.000058
      9.62517     10.16780      1.99572         0.000078     -0.000006     -0.000021
      5.69844      3.31814      3.16263         0.000117      0.000108     -0.000043
      3.47357      1.01861      1.01548        -0.000239     -0.000013      0.000047
      9.29845      9.57679      6.00968        -0.000108      0.000087      0.000101
      9.81650      2.00539      0.32341         0.000180      0.000078     -0.000085
      8.39356      5.08837      1.66919         0.000114      0.000209     -0.000050
      8.99248      7.40065     11.88650        -0.000116      0.000250      0.000046
      9.40247      2.46552      3.79186         0.000163      0.000158     -0.000062
      5.54056      8.25903     11.04655        -0.000104      0.000035     -0.000047
     11.15990      7.07666      0.36463        -0.000130      0.000117     -0.000186
     11.79546      9.37773     10.37611        -0.000060      0.000130     -0.000087
      2.23044      4.07318      2.31374        -0.000002      0.000276      0.000180
      7.11396      2.55415      5.66874        -0.000029      0.000004     -0.000122
     11.62063      6.87789      6.39903        -0.000258      0.000166     -0.000100
      7.69493     10.94052      2.97936         0.000277      0.000043     -0.000103
      9.37837      4.79568      3.89917         0.000009      0.000170      0.000280
      8.03220      7.78389      5.43984         0.000101      0.000092     -0.000046
     13.16664     11.82274      7.07649        -0.000012      0.000129     -0.000126
     11.23717      9.65543      4.08026        -0.000280     -0.000361     -0.000305
      5.52528      5.69630      7.16829         0.000637     -0.000039     -0.000551
 -----------------------------------------------------------------------------------
    total drift:                                0.000490     -0.040591      0.022509
```

Strain 1 reversed is ε₁ = −1%.

```
point 1
DAV:  13    -0.489372732554E+03    0.36723E-06   -0.31347E-06  3456   0.116E-02
   1 F= -.48937273E+03 E0= -.48937273E+03  d E =-.976681E-23
  in kB       5.13904     1.13999     1.27887     0.02952     0.01869    -0.41761
  largest force 66.9 meV/Å
point 2
DAV:   9    -0.489375472429E+03   -0.19431E-05   -0.78640E-06  3816   0.177E-02
   1 F= -.48937547E+03 E0= -.48937547E+03  d E =-.304626E-16
  in kB       3.89685     0.62347     0.63685     0.13579    -0.02247    -0.20000
  largest force 18.9 meV/Å
point 3
DAV:  11    -0.489372977752E+03    0.28888E-05   -0.58457E-06  3808   0.106E-02
   1 F= -.48937298E+03 E0= -.48937298E+03  d E =-.694172E-13
  in kB       3.67947     0.71877     0.71708     0.18796    -0.01494    -0.10879
  largest force 37.1 meV/Å
point 4
DAV:  10    -0.489375997462E+03   -0.25276E-05   -0.22952E-05  5728   0.162E-02
   1 F= -.48937600E+03 E0= -.48937600E+03  d E =-.845666E-11
  in kB       4.10460     0.87137     0.90199     0.15013    -0.03439    -0.19155
  largest force 31.7 meV/Å
point 5
DAV:  14    -0.489375946959E+03   -0.81513E-07   -0.16790E-07  2488   0.268E-03
   1 F= -.48937595E+03 E0= -.48937595E+03  d E =-.987231E-77
  in kB       4.08462     0.84061     0.89963     0.15122    -0.02694    -0.18483
  largest force 15.8 meV/Å
point 6
DAV:  14    -0.489376102803E+03   -0.55770E-07   -0.16140E-07  2496   0.185E-03
   1 F= -.48937610E+03 E0= -.48937610E+03  d E =-.255024E-71
  in kB       4.13151     0.86488     0.89705     0.15473    -0.01873    -0.19187
  largest force 11.4 meV/Å
point 7
DAV:  14    -0.489376076330E+03    0.53624E-08   -0.13736E-07  2464   0.244E-03
   1 F= -.48937608E+03 E0= -.48937608E+03  d E =-.693995E-68
  in kB       4.15128     0.88750     0.92174     0.15923    -0.00976    -0.19138
  largest force 18.4 meV/Å
point 8
DAV:  14    -0.489376189899E+03   -0.13467E-06   -0.11186E-07  2488   0.182E-03
   1 F= -.48937619E+03 E0= -.48937619E+03  d E =-.160944E-66
  in kB       4.15073     0.86803     0.89973     0.15535    -0.00792    -0.18294
  largest force 7.4 meV/Å
point 9
DAV:  14    -0.489376187140E+03   -0.19903E-06   -0.78792E-06  3872   0.105E-02
   1 F= -.48937619E+03 E0= -.48937619E+03  d E =-.797832E-22
  in kB       4.15661     0.87321     0.90599     0.15499    -0.00799    -0.18269
  largest force 7.7 meV/Å
point 10
DAV:  14    -0.489376009165E+03   -0.33368E-07   -0.21902E-07  2680   0.263E-03
   1 F= -.48937601E+03 E0= -.48937601E+03  d E =-.302798E-12
  in kB       4.17882     0.89940     0.91010     0.15620    -0.03640    -0.20644
  largest force 14.3 meV/Å
point 11
DAV:  14    -0.489376187974E+03    0.13388E-08   -0.12403E-07  2608   0.249E-03
   1 F= -.48937619E+03 E0= -.48937619E+03  d E =-.768895E-78
  in kB       4.18509     0.89822     0.90356     0.15673    -0.02843    -0.20692
  largest force 12.4 meV/Å
point 12
DAV:  14    -0.489375871200E+03   -0.80569E-06   -0.64266E-07  2624   0.456E-03
   1 F= -.48937587E+03 E0= -.48937587E+03  d E =-.248822E-72
  in kB       4.22248     0.86546     0.95986     0.15434    -0.02981    -0.21712
  largest force 21.7 meV/Å
point 13
DAV:  14    -0.489376312181E+03    0.43384E-06   -0.19420E-07  2584   0.314E-03
   1 F= -.48937631E+03 E0= -.48937631E+03  d E =-.126036E-68
  in kB       4.19226     0.88379     0.93710     0.15568    -0.02919    -0.20550
  largest force 5.0 meV/Å
point 14
DAV:  14    -0.489376312547E+03    0.25029E-08   -0.20524E-09  2432   0.261E-04
   1 F= -.48937631E+03 E0= -.48937631E+03  d E =-.977944E-67
  in kB       4.19236     0.88412     0.93724     0.15577    -0.02911    -0.20534
  largest force 4.8 meV/Å
```

The last point's cell, positions and forces are:

```
  volume of cell :     1178.36
      direct lattice vectors                 reciprocal lattice vectors
     9.678249700 -0.001937900 -0.000610600     0.103318085 -0.028016795 -0.012255314
     2.713344500 10.005762400  0.000666200     0.000017713  0.099940032 -0.036433572
     2.646068400  4.435388800 12.167891900     0.000005184 -0.000006878  0.082184884

 POSITION                                       TOTAL-FORCE (eV/Angst)
 -----------------------------------------------------------------------------------
      1.41104      1.68313      2.39911        -0.000891      0.000194     -0.001291
      7.63574      2.64720      1.80251         0.000535      0.000268      0.000107
      4.18110      3.55242      1.07352        -0.001073      0.000842      0.000197
      6.14199      5.69946      3.19418        -0.003906      0.001062     -0.001540
     10.34061      4.48992      0.38258        -0.000788     -0.002759      0.000364
      2.72886      6.51627      2.47633         0.000559      0.002119      0.004312
      8.90828      7.55966      1.79936        -0.000310      0.001123      0.000494
      5.52206      8.57341      1.09237        -0.000097      0.000792     -0.000927
     11.77615      9.51642      0.31913         0.000842      0.001132      0.000719
      8.13536      4.93428     11.78407        -0.000445      0.000310     -0.000453
      7.45873      7.73367      9.69570        -0.002921     -0.001657     -0.001200
      9.50205      9.93125     11.79122        -0.000247      0.000244     -0.000278
      4.67352      5.88098     11.00237         0.001775     -0.002704     -0.000793
     12.22679     11.87033     10.45690        -0.000976      0.000356      0.000202
     10.88791      6.82384     10.43845         0.000077     -0.001550     -0.000499
     10.08481      9.66396      8.36552         0.000719     -0.003732     -0.000756
      8.92027      4.77742      8.35313         0.001762     -0.000894     -0.004027
      8.79760     12.86045      9.69497         0.000287      0.000173      0.000279
      2.62161      3.81669      8.91098         0.000569      0.000160      0.001217
      4.82728      8.74748      4.79921         0.000221      0.000225     -0.000203
      6.77351     10.70721      7.23241         0.000182     -0.000051      0.000070
      3.18354      3.70376      4.86136        -0.000012      0.000012     -0.000163
      3.98634      8.79179      8.81578         0.000175      0.000075      0.000118
      6.06355     10.87775     11.13245         0.000280     -0.000198     -0.000132
      8.18300     10.30894      9.63034         0.000081     -0.000063      0.000506
      6.77311     13.47245     11.07659         0.000059     -0.000196      0.000142
      4.67342     11.38858      8.96215        -0.000090     -0.000038      0.000307
      4.85932      6.10082      1.13554        -0.000312      0.000225     -0.000629
     10.85086     12.24258      8.39129         0.000278     -0.000018      0.000206
      6.81457      5.27068      9.65778         0.000161      0.000079     -0.000302
      4.63559      3.26940      7.44802         0.000047      0.000064      0.000620
     10.17373     12.44736     11.85737         0.000296      0.000005      0.000091
     10.82979      3.94406      6.76747         0.000307      0.000061      0.000287
      9.46388      7.20220      8.51498         0.000101      0.000308      0.000484
      7.81380      5.48484      5.65930         0.000454      0.000147      0.000772
     10.22858      4.32048     10.46281        -0.000045     -0.000084     -0.000079
      4.14367      6.17924      4.68878        -0.000737      0.000176     -0.000115
     12.51580      9.71933      6.40202         0.000618      0.000168     -0.000106
     10.33439      6.89091      3.70556        -0.000289      0.000410      0.000096
      3.23392      6.21492      8.97753        -0.000100     -0.000060     -0.000020
      6.94042      7.99583      3.25815         0.000145     -0.000119     -0.000005
      5.96403     11.11056      4.60181         0.000336     -0.000034      0.000198
      3.41592      9.15300      2.45670        -0.000302     -0.000139     -0.000239
      6.11037      8.16484      7.27671         0.000259     -0.000120      0.000445
      9.46906     10.16381      1.94949         0.000151      0.000091      0.000023
      5.59322      3.30466      3.15698         0.000286      0.000301     -0.000048
      3.41229      1.02391      1.00303         0.000123      0.000053      0.000130
      9.09474      9.59727      6.00632         0.000289     -0.000004      0.000564
      9.62861      2.00217      0.33175         0.000091      0.000050      0.000010
      8.23531      5.08611      1.67220         0.000186      0.000192     -0.000069
      8.82121      7.40414     11.87497         0.000162     -0.000008     -0.000031
      9.23422      2.44028      3.80260         0.000044      0.000396     -0.000037
      5.41808      8.26700     11.06520        -0.000084     -0.000166      0.000124
     10.93439      7.08078      0.37427         0.000281     -0.000154      0.000068
     11.55642      9.37833     10.38810         0.000196     -0.000066      0.000345
      2.17507      4.07997      2.32370         0.000295      0.000393     -0.000352
      6.97051      2.55985      5.67602         0.000137      0.000310      0.000392
     11.40472      6.86699      6.39576        -0.000225      0.000550      0.000090
      7.55460     10.94643      2.97361         0.000246      0.000033      0.000068
      9.23333      4.77395      3.87536         0.000019      0.000702      0.000222
      7.88609      7.77541      5.42119         0.000376     -0.000014     -0.000089
     12.90896     11.82110      7.07335         0.000175      0.000028      0.000267
     11.00585      9.66434      4.08819         0.000047      0.000649      0.000066
      5.41746      5.68637      7.16891        -0.000384      0.000349     -0.000217
 -----------------------------------------------------------------------------------
    total drift:                                0.006399     -0.001853      0.008741
```

Strain 2 is ε₂ = 1%.

```
point 1
DAV:  14    -0.489369100445E+03   -0.16717E-05   -0.12144E-05  4368   0.103E-02
   1 F= -.48936910E+03 E0= -.48936910E+03  d E =-.373501E-78
  in kB      -3.45116    -8.48043    -3.55755    -0.29817    -0.11574     0.13586
  largest force 67.5 meV/Å
point 2
DAV:  11    -0.489371539692E+03    0.12525E-05   -0.10917E-05  4496   0.145E-02
   1 F= -.48937154E+03 E0= -.48937154E+03  d E =-.142904E-61
  in kB      -3.07678    -7.29574    -3.40871    -0.17484    -0.15369     0.01950
  largest force 22.4 meV/Å
point 3
DAV:  11    -0.489371226984E+03   -0.11935E-06   -0.71178E-06  3992   0.110E-02
   1 F= -.48937123E+03 E0= -.48937123E+03  d E =-.191409E-53
  in kB      -2.95561    -7.19002    -3.32603    -0.15398    -0.12403     0.00243
  largest force 20.1 meV/Å
point 4
DAV:   9    -0.489372259688E+03    0.13517E-06   -0.29330E-05  5648   0.288E-02
   1 F= -.48937226E+03 E0= -.48937226E+03  d E =-.217988E-48
  in kB      -3.16274    -7.44860    -3.47756    -0.18037    -0.14510     0.01406
  largest force 38.8 meV/Å
point 5
DAV:  14    -0.489372380631E+03   -0.22716E-07   -0.20861E-07  2432   0.296E-03
   1 F= -.48937238E+03 E0= -.48937238E+03  d E =-.284446E-47
  in kB      -3.08546    -7.41217    -3.38868    -0.18671    -0.13279     0.01297
  largest force 11.4 meV/Å
point 6
DAV:  14    -0.489372301153E+03    0.95628E-07   -0.13492E-07  2624   0.211E-03
   1 F= -.48937230E+03 E0= -.48937230E+03  d E =-.205917E-47
  in kB      -3.07411    -7.43560    -3.38201    -0.18724    -0.14606     0.01262
  largest force 18.2 meV/Å
point 7
DAV:  14    -0.489372473000E+03   -0.93234E-07   -0.13908E-07  2552   0.219E-03
   1 F= -.48937247E+03 E0= -.48937247E+03  d E =-.320575E-47
  in kB      -3.09359    -7.44604    -3.36547    -0.19080    -0.14188     0.01406
  largest force 14.7 meV/Å
point 8
DAV:  14    -0.489372286604E+03   -0.36758E-06   -0.22817E-07  2624   0.368E-03
   1 F= -.48937229E+03 E0= -.48937229E+03  d E =-.159941E-46
  in kB      -3.05944    -7.40881    -3.30954    -0.20063    -0.15736     0.03719
  largest force 14.2 meV/Å
point 9
DAV:  14    -0.489372524991E+03    0.15553E-06   -0.14721E-07  2568   0.204E-03
   1 F= -.48937252E+03 E0= -.48937252E+03  d E =-.390617E-47
  in kB      -3.07618    -7.42024    -3.37919    -0.20133    -0.16227     0.00801
  largest force 9.6 meV/Å
point 10
DAV:  14    -0.489372446528E+03   -0.22628E-07   -0.23666E-07  2600   0.224E-03
   1 F= -.48937245E+03 E0= -.48937245E+03  d E =-.827760E-47
  in kB      -3.06971    -7.43685    -3.39017    -0.18032    -0.14928    -0.00324
  largest force 15.1 meV/Å
point 11
DAV:  14    -0.489372601457E+03   -0.26679E-06   -0.10581E-07  2536   0.186E-03
   1 F= -.48937260E+03 E0= -.48937260E+03  d E =-.590221E-47
  in kB      -3.06738    -7.44694    -3.35933    -0.20318    -0.16352    -0.00245
  largest force 8.6 meV/Å
point 12
DAV:  14    -0.489372596241E+03    0.12039E-05   -0.44017E-06  3480   0.110E-02
   1 F= -.48937260E+03 E0= -.48937260E+03  d E =-.864908E-79
  in kB      -3.11653    -7.49825    -3.40840    -0.20361    -0.16357    -0.00161
  largest force 9.6 meV/Å
point 13
DAV:  14    -0.489372113599E+03    0.18581E-06   -0.62079E-07  2704   0.394E-03
   1 F= -.48937211E+03 E0= -.48937211E+03  d E =-.530376E-54
  in kB      -3.07727    -7.44722    -3.42451    -0.16502    -0.15804    -0.00098
  largest force 19.0 meV/Å
point 14
DAV:  14    -0.489372656887E+03   -0.56816E-06   -0.19593E-07  2608   0.246E-03
   1 F= -.48937266E+03 E0= -.48937266E+03  d E =-.541829E-50
  in kB      -3.06707    -7.44960    -3.38735    -0.19234    -0.16844    -0.00237
  largest force 5.3 meV/Å
point 15
DAV:  14    -0.489372656862E+03    0.11205E-08   -0.24866E-09  2432   0.244E-04
   1 F= -.48937266E+03 E0= -.48937266E+03  d E =-.191249E-48
  in kB      -3.06711    -7.44956    -3.38723    -0.19245    -0.16843    -0.00233
  largest force 5.2 meV/Å
```

The last point's cell, positions and forces are:

```
  volume of cell :     1202.17
      direct lattice vectors                 reciprocal lattice vectors
     9.776009800 -0.001957300 -0.000610600     0.102284904 -0.027739401 -0.012255315
     2.740752000 10.105820000  0.000666200     0.000017536  0.098950527 -0.036433572
     2.672796400  4.479742700 12.167891900     0.000005132 -0.000006810  0.082184884

 POSITION                                       TOTAL-FORCE (eV/Angst)
 -----------------------------------------------------------------------------------
      1.40736      1.72347      2.37852         0.001527     -0.001376      0.000533
      7.70082      2.69981      1.80757        -0.000073     -0.000217     -0.001226
      4.22330      3.59141      1.07376         0.000060      0.000220     -0.000205
      6.17851      5.76094      3.20377         0.000291     -0.000467     -0.000474
     10.43973      4.53568      0.39085        -0.000367      0.000223     -0.000007
      2.73953      6.56532      2.48325         0.000722     -0.000854     -0.000541
      8.99377      7.63524      1.81195        -0.000370     -0.000777     -0.000991
      5.57437      8.65959      1.09518        -0.001865      0.000236     -0.003308
     11.92801      9.60188      0.29223         0.000948      0.000454     -0.002787
      8.21663      4.98767     11.79264         0.000207      0.000042     -0.002151
      7.53974      7.80460      9.69371         0.001727     -0.000091      0.001025
      9.59953     10.03892     11.79464        -0.000224      0.000052     -0.000098
      4.74177      5.93906     10.98908        -0.000171     -0.000337      0.000019
     12.35057     11.99332     10.45678        -0.000659      0.000441      0.000322
     11.00244      6.88481     10.44168         0.001092      0.002643      0.000437
     10.17760      9.73702      8.38428         0.000921      0.000858      0.002718
      9.01014      4.82369      8.34605        -0.000075      0.000798      0.001531
      8.90061     12.99151      9.68783         0.001514      0.001886      0.004636
      2.64607      3.84804      8.88546        -0.000966      0.000160      0.001673
      4.88160      8.84257      4.78941        -0.000322     -0.000034     -0.000171
      6.86104     10.80528      7.23530        -0.000388     -0.000152     -0.000126
      3.22908      3.73753      4.86251         0.000336      0.000053     -0.000240
      4.02210      8.88080      8.80673        -0.000277     -0.000104      0.000288
      6.12256     10.98519     11.12393        -0.000471      0.000144      0.000199
      8.27566     10.41399      9.63536        -0.000122     -0.000007      0.000740
      6.85017     13.60382     11.06579        -0.000280      0.000060      0.000211
      4.72682     11.49586      8.94633        -0.000357      0.000144      0.001174
      4.90210      6.17190      1.13584        -0.000093     -0.000145     -0.001037
     10.97369     12.36703      8.39005        -0.000183      0.000098      0.001062
      6.89234      5.31996      9.65210         0.000447     -0.000185      0.000777
      4.69441      3.30028      7.43913        -0.000063      0.000020      0.000831
     10.27944     12.57868     11.86454         0.000134     -0.000131     -0.000375
     10.94440      3.97432      6.77026        -0.000198      0.000105      0.000494
      9.56453      7.26656      8.52591        -0.000095     -0.000016      0.001288
      7.88687      5.53885      5.67719         0.000101     -0.000220      0.000184
     10.33546      4.36287     10.46765        -0.000043      0.000246      0.000682
      4.17288      6.24888      4.69990         0.000335     -0.000174     -0.000203
     12.64530      9.83364      6.38250        -0.000719      0.000054      0.000247
     10.42896      6.93661      3.70603        -0.000266     -0.000831     -0.000648
      3.27685      6.27384      8.96767        -0.000190     -0.000066      0.001365
      7.00544      8.05287      3.27534         0.000228     -0.000181     -0.001059
      6.04130     11.22119      4.60502        -0.000475      0.000349     -0.000440
      3.43852      9.25740      2.45712        -0.000305     -0.000243     -0.001104
      6.17244      8.24432      7.27139        -0.000260     -0.000263      0.000471
      9.54034     10.28059      1.99136        -0.000005      0.000177     -0.000776
      5.64143      3.35561      3.16300         0.000045      0.000044     -0.001281
      3.44108      1.03315      1.00650         0.000044      0.000130     -0.000918
      9.19582      9.66572      6.00868        -0.000339      0.000158      0.000357
      9.72559      2.02473      0.32358        -0.000426      0.000269     -0.000433
      8.31409      5.14249      1.66619        -0.000321     -0.000205     -0.000880
      8.90735      7.47563     11.88261         0.000108     -0.000121     -0.000544
      9.32059      2.49937      3.79206         0.000438      0.000054     -0.000809
      5.48358      8.34852     11.05071        -0.000012     -0.000162      0.000221
     11.04713      7.15598      0.37008        -0.000453      0.000034     -0.000308
     11.67556      9.47267     10.38070        -0.000441     -0.000059      0.000542
      2.20603      4.11965      2.31503        -0.000002      0.000086     -0.001465
      7.04514      2.56654      5.67020         0.000205      0.000002     -0.000458
     11.51606      6.93710      6.39865         0.000216     -0.000344      0.000923
      7.62687     11.06800      2.98209        -0.000150     -0.000319     -0.000633
      9.29911      4.83163      3.88696         0.000437     -0.000598     -0.000038
      7.95203      7.84664      5.44458        -0.000501     -0.000120      0.000289
     13.03718     11.94183      7.07288         0.000002      0.000124     -0.000009
     11.11865      9.73776      4.08511        -0.000468     -0.001070     -0.001109
      5.46850      5.74442      7.17229         0.000908     -0.000496      0.001613
 -----------------------------------------------------------------------------------
    total drift:                               -0.000344      0.020998     -0.003405
```

Strain 2 reversed is ε₂ = −1%.

```
point 1
DAV:  13    -0.489366110833E+03   -0.57080E-06   -0.26414E-06  3456   0.927E-03
   1 F= -.48936611E+03 E0= -.48936611E+03  d E =-.195611E-23
  in kB       1.16449     6.88077     1.16772     0.43220     0.09099    -0.20836
  largest force 75.6 meV/Å
point 2
DAV:  11    -0.489368932812E+03   -0.35224E-06   -0.65881E-06  3640   0.108E-02
   1 F= -.48936893E+03 E0= -.48936893E+03  d E =-.274894E-11
  in kB       0.79120     5.64038     1.02389     0.31628     0.17766    -0.08875
  largest force 19.1 meV/Å
point 3
DAV:   9    -0.489369504509E+03    0.28871E-05   -0.50647E-06  3544   0.201E-02
   1 F= -.48936950E+03 E0= -.48936950E+03  d E =-.436841E-78
  in kB       0.90702     5.68231     1.08715     0.28607     0.15046    -0.09786
  largest force 25.5 meV/Å
point 4
DAV:  10    -0.489369111673E+03    0.22795E-05   -0.14063E-05  4232   0.157E-02
   1 F= -.48936911E+03 E0= -.48936911E+03  d E =-.347768E-74
  in kB       1.01664     5.82409     1.19247     0.25528     0.13540    -0.12483
  largest force 43.4 meV/Å
point 5
DAV:  14    -0.489369824774E+03   -0.24284E-06   -0.37950E-07  2624   0.429E-03
   1 F= -.48936982E+03 E0= -.48936982E+03  d E =-.126152E-70
  in kB       0.94144     5.77700     1.13586     0.28830     0.15247    -0.10763
  largest force 9.2 meV/Å
point 6
DAV:  14    -0.489369898319E+03   -0.73088E-06   -0.16373E-07  2496   0.255E-03
   1 F= -.48936990E+03 E0= -.48936990E+03  d E =-.198486E-68
  in kB       0.97997     5.85891     1.15635     0.29083     0.13746    -0.12275
  largest force 9.3 meV/Å
point 7
DAV:  14    -0.489369959921E+03   -0.29155E-07   -0.10651E-07  2456   0.149E-03
   1 F= -.48936996E+03 E0= -.48936996E+03  d E =-.392197E-67
  in kB       0.97003     5.84792     1.15291     0.28334     0.13942    -0.11271
  largest force 7.4 meV/Å
point 8
DAV:  14    -0.489369925258E+03    0.27009E-06   -0.16951E-07  2464   0.302E-03
   1 F= -.48936993E+03 E0= -.48936993E+03  d E =-.183463E-66
  in kB       0.94933     5.81596     1.13606     0.29144     0.14189    -0.10773
  largest force 12.4 meV/Å
point 9
DAV:  14    -0.489369997451E+03   -0.14243E-06   -0.13714E-07  2464   0.200E-03
   1 F= -.48937000E+03 E0= -.48937000E+03  d E =-.890507E-66
  in kB       0.95076     5.82568     1.15948     0.29670     0.14012    -0.10107
  largest force 8.8 meV/Å
point 10
DAV:  14    -0.489369904790E+03   -0.57735E-07   -0.13094E-07  2544   0.167E-03
   1 F= -.48936990E+03 E0= -.48936990E+03  d E =-.440934E-65
  in kB       0.93964     5.86036     1.15353     0.29655     0.12561    -0.09215
  largest force 16.5 meV/Å
point 11
DAV:  14    -0.489370044334E+03   -0.22876E-07   -0.11749E-07  2456   0.198E-03
   1 F= -.48937004E+03 E0= -.48937004E+03  d E =-.601262E-65
  in kB       0.95612     5.84665     1.15208     0.29719     0.14329    -0.09841
  largest force 12.3 meV/Å
point 12
DAV:  14    -0.489369928587E+03    0.15887E-06   -0.14275E-07  2568   0.253E-03
   1 F= -.48936993E+03 E0= -.48936993E+03  d E =-.659070E-65
  in kB       0.93945     5.81923     1.12169     0.29685     0.13990    -0.11821
  largest force 13.3 meV/Å
point 13
DAV:  14    -0.489370012418E+03   -0.54904E-07   -0.12896E-07  2464   0.210E-03
   1 F= -.48937001E+03 E0= -.48937001E+03  d E =-.123206E-64
  in kB       0.93555     5.82038     1.13510     0.29947     0.13845    -0.08814
  largest force 12.9 meV/Å
point 14
DAV:  14    -0.489369747785E+03   -0.47144E-06   -0.39821E-07  2624   0.448E-03
   1 F= -.48936975E+03 E0= -.48936975E+03  d E =-.472311E-64
  in kB       0.96418     5.84504     1.17670     0.28929     0.13639    -0.07297
  largest force 19.2 meV/Å
point 15
DAV:  14    -0.489369744641E+03   -0.11951E-05   -0.22949E-06  3312   0.766E-03
   1 F= -.48936974E+03 E0= -.48936974E+03  d E =-.761150E-21
  in kB       0.96471     5.84412     1.17733     0.28917     0.13610    -0.07253
  largest force 19.3 meV/Å
point 16
DAV:  14    -0.489368850723E+03   -0.61147E-07   -0.43458E-07  2744   0.335E-03
   1 F= -.48936885E+03 E0= -.48936885E+03  d E =-.848134E-13
  in kB       0.91304     5.85753     1.10830     0.31099     0.14560    -0.11586
  largest force 27.8 meV/Å
point 17
DAV:  14    -0.489370027844E+03   -0.59974E-06   -0.44588E-07  2648   0.357E-03
   1 F= -.48937003E+03 E0= -.48937003E+03  d E =-.525201E-83
  in kB       0.95507     5.81767     1.15582     0.29509     0.14438    -0.07497
  largest force 10.4 meV/Å
point 18
DAV:  14    -0.489369977610E+03    0.89727E-07   -0.11480E-07  2544   0.249E-03
   1 F= -.48936998E+03 E0= -.48936998E+03  d E =-.144022E-78
  in kB       0.93390     5.81000     1.10645     0.29830     0.14920    -0.10505
  largest force 12.7 meV/Å
point 19
DAV:  14    -0.489370051324E+03    0.58353E-08   -0.59856E-08  2432   0.132E-03
   1 F= -.48937005E+03 E0= -.48937005E+03  d E =-.120920E-75
  in kB       0.94094     5.82378     1.13300     0.29805     0.14390    -0.10341
  largest force 6.8 meV/Å
point 20
DAV:  14    -0.489369896151E+03   -0.86548E-07   -0.88521E-07  2560   0.421E-03
   1 F= -.48936990E+03 E0= -.48936990E+03  d E =-.878496E-74
  in kB       0.95778     5.85606     1.17552     0.29366     0.13061    -0.07524
  largest force 16.7 meV/Å
point 21
DAV:  14    -0.489370005221E+03   -0.39210E-07   -0.13216E-07  2464   0.246E-03
   1 F= -.48937001E+03 E0= -.48937001E+03  d E =-.849750E-72
  in kB       0.95382     5.82543     1.16109     0.28684     0.14405    -0.08755
  largest force 14.9 meV/Å
point 22
DAV:  14    -0.489369527870E+03   -0.82233E-07   -0.24770E-07  2624   0.243E-03
   1 F= -.48936953E+03 E0= -.48936953E+03  d E =-.133370E-69
  in kB       0.92103     5.82042     1.06149     0.30712     0.14929    -0.12304
  largest force 21.2 meV/Å
point 23
DAV:  14    -0.489370081879E+03   -0.94703E-06   -0.22048E-07  2592   0.283E-03
   1 F= -.48937008E+03 E0= -.48937008E+03  d E =-.695448E-69
  in kB       0.94587     5.82423     1.14010     0.29525     0.14561    -0.09993
  largest force 7.5 meV/Å
point 24
DAV:  14    -0.489369992366E+03   -0.37478E-07   -0.26748E-07  2496   0.257E-03
   1 F= -.48936999E+03 E0= -.48936999E+03  d E =-.188453E-67
  in kB       0.95153     5.84534     1.11383     0.30167     0.14441    -0.10645
  largest force 15.2 meV/Å
point 25
DAV:  14    -0.489370048622E+03   -0.21011E-05   -0.16181E-06  3264   0.683E-03
   1 F= -.48937005E+03 E0= -.48937005E+03  d E =-.293415E-21
  in kB       0.94588     5.82810     1.13829     0.29803     0.14349    -0.10271
  largest force 6.4 meV/Å
point 26
DAV:  14    -0.489369648804E+03   -0.27658E-06   -0.15889E-07  2672   0.290E-03
   1 F= -.48936965E+03 E0= -.48936965E+03  d E =-.962922E-11
  in kB       0.96410     5.84716     1.13120     0.29388     0.13629    -0.07730
  largest force 21.8 meV/Å
point 27
DAV:  14    -0.489370101936E+03    0.62704E-07   -0.98428E-08  2600   0.197E-03
   1 F= -.48937010E+03 E0= -.48937010E+03  d E =-.147630E-77
  in kB       0.95069     5.83004     1.13157     0.29878     0.14369    -0.09611
  largest force 5.4 meV/Å
point 28
DAV:  14    -0.489370101814E+03   -0.89494E-09   -0.25942E-09  2432   0.231E-04
   1 F= -.48937010E+03 E0= -.48937010E+03  d E =-.635457E-74
  in kB       0.95055     5.82982     1.13159     0.29874     0.14372    -0.09608
  largest force 5.4 meV/Å
```

The last point's cell, positions and forces are:

```
  volume of cell :     1178.36
      direct lattice vectors                 reciprocal lattice vectors
     9.776009800 -0.001918500 -0.000610600     0.102284904 -0.028299793 -0.012255315
     2.740752000  9.905704800  0.000666200     0.000017535  0.100949527 -0.036433572
     2.672796400  4.391034900 12.167891900     0.000005132 -0.000006947  0.082184884

 POSITION                                       TOTAL-FORCE (eV/Angst)
 -----------------------------------------------------------------------------------
      1.40475      1.67008      2.37301         0.001072      0.002080     -0.002389
      7.70398      2.62028      1.80420        -0.000398     -0.000461     -0.001468
      4.22200      3.51147      1.07530        -0.000723      0.001166     -0.000677
      6.17365      5.64153      3.17796        -0.000316     -0.000847     -0.000449
     10.44386      4.45784      0.39388        -0.000731      0.000381     -0.000499
      2.75050      6.46114      2.47932         0.001008     -0.005014      0.001704
      9.00154      7.48051      1.80908        -0.000514     -0.000125     -0.001177
      5.57380      8.48892      1.08865         0.001975     -0.000345      0.002090
     11.90762      9.42421      0.30663         0.000027      0.000324     -0.000856
      8.21883      4.87909     11.78269         0.000565      0.000758      0.000122
      7.53813      7.65370      9.69438         0.003970     -0.001148     -0.002229
      9.59465      9.82785     11.79468        -0.000041     -0.000441     -0.000175
      4.73375      5.82561     10.99055        -0.000153      0.000039     -0.000048
     12.34734     11.75259     10.45760        -0.001089      0.000275      0.000925
     10.99893      6.75562     10.43584        -0.001588      0.001643      0.001246
     10.17353      9.56440      8.38135         0.000088     -0.000607     -0.001095
      9.00174      4.72646      8.33515         0.000083     -0.000561      0.001739
      8.88740     12.73054      9.69391        -0.000397     -0.000359      0.000786
      2.64155      3.77737      8.89596         0.001515      0.000355     -0.000741
      4.88263      8.66375      4.80078        -0.000190      0.000162      0.000060
      6.86117     10.60025      7.23404        -0.000119      0.000126     -0.000122
      3.20514      3.66715      4.86459        -0.000052      0.000042     -0.000258
      4.01939      8.70916      8.81014        -0.000350     -0.000098      0.000450
      6.12028     10.77068     11.13035        -0.000078      0.000104     -0.000077
      8.26585     10.21329      9.63712         0.000216      0.000036      0.000361
      6.84762     13.34320     11.07646        -0.000050      0.000077      0.000319
      4.72987     11.27721      8.95669         0.000049      0.000025      0.000873
      4.90387      6.04176      1.12962        -0.000184      0.000254     -0.000326
     10.96747     12.11699      8.38250        -0.000187      0.000218      0.000771
      6.88935      5.21655      9.65993         0.000150      0.000153      0.000843
      4.69055      3.24199      7.45033         0.000102     -0.000059      0.000665
     10.27846     12.31982     11.85992        -0.000232      0.000089      0.000047
     10.95216      3.90752      6.76218        -0.000055      0.000012      0.000286
      9.56119      7.12945      8.52284         0.000018      0.000029      0.000476
      7.91089      5.42627      5.69585         0.000267     -0.000002      0.000311
     10.33071      4.27443     10.46265        -0.000032      0.000155      0.000330
      4.17356      6.12207      4.68673         0.000197      0.000135      0.000233
     12.65287      9.61344      6.38530        -0.000290      0.000013      0.000184
     10.44015      6.82102      3.70565        -0.000050     -0.000008     -0.000449
      3.25745      6.15377      8.97588        -0.000111      0.000067      0.000646
      7.01039      7.90707      3.26768        -0.000222     -0.000153     -0.000356
      6.05504     10.99179      4.61485         0.000081      0.000047      0.000224
      3.45432      9.05981      2.45442        -0.000390      0.000194     -0.000500
      6.17280      8.08593      7.28492         0.000211      0.000094      0.000866
      9.56044     10.05288      1.95704        -0.000231      0.000104     -0.000853
      5.65191      3.27073      3.15698        -0.000129      0.000343     -0.000519
      3.44986      1.01082      1.01092        -0.000442      0.000355     -0.000356
      9.20417      9.49640      6.01646        -0.000084     -0.000043      0.000378
      9.72119      1.98662      0.33072        -0.000274      0.000124     -0.000338
      8.31486      5.03676      1.67604        -0.000205      0.000043     -0.000630
      8.90713      7.33097     11.87833        -0.000213      0.000243     -0.000203
      9.32266      2.41149      3.80268        -0.000130     -0.000221     -0.000475
      5.47342      8.18058     11.05831        -0.000177      0.000104      0.000158
     11.04615      7.00428      0.37244        -0.000041      0.000100     -0.000250
     11.67168      9.28449     10.38613        -0.000053     -0.000005      0.000242
      2.20437      4.03359      2.32179        -0.000180      0.000287     -0.000605
      7.03615      2.53656      5.67150        -0.000065     -0.000013     -0.000019
     11.51021      6.80929      6.39825        -0.000244     -0.000114      0.000447
      7.62963     10.81308      2.97089        -0.000113     -0.000020      0.000037
      9.30567      4.73772      3.89298        -0.000197      0.000003     -0.000222
      7.96930      7.70666      5.41756        -0.000073      0.000066      0.000059
     13.03432     11.70044      7.08096         0.000089      0.000067     -0.000098
     11.12690      9.57686      4.08454        -0.000302     -0.000266      0.000667
      5.46586      5.63719      7.15951         0.000008      0.000023     -0.000085
 -----------------------------------------------------------------------------------
    total drift:                               -0.004469      0.001901      0.015432
```

Strain 3 is ε₃ = 1%.

```
point 1
DAV:  13    -0.489373642326E+03    0.16017E-05   -0.45220E-06  3576   0.132E-02
   1 F= -.48937364E+03 E0= -.48937364E+03  d E =-.145596E-83
  in kB      -3.57565    -3.59397    -7.45150    -0.06117    -0.01997    -0.06375
  largest force 59.5 meV/Å
point 2
DAV:  12    -0.489377332963E+03    0.13365E-05   -0.42601E-06  3040   0.981E-03
   1 F= -.48937733E+03 E0= -.48937733E+03  d E =-.882084E-73
  in kB      -3.11815    -3.53972    -5.70211    -0.27326    -0.24842     0.04372
  largest force 28.9 meV/Å
point 3
DAV:   9    -0.489378496539E+03    0.34492E-06   -0.16292E-05  5128   0.206E-02
   1 F= -.48937850E+03 E0= -.48937850E+03  d E =-.764532E-67
  in kB      -3.13635    -3.44179    -5.68983    -0.24656    -0.17354    -0.02838
  largest force 19.7 meV/Å
point 4
DAV:  10    -0.489378708761E+03    0.69448E-06   -0.73621E-06  4056   0.194E-02
   1 F= -.48937871E+03 E0= -.48937871E+03  d E =-.331966E-63
  in kB      -3.21580    -3.46811    -6.05685    -0.18622    -0.14872    -0.03348
  largest force 36.0 meV/Å
point 5
DAV:  14    -0.489378897882E+03    0.11381E-06   -0.12555E-06  2672   0.760E-03
   1 F= -.48937890E+03 E0= -.48937890E+03  d E =-.600035E-61
  in kB      -3.18177    -3.44544    -6.05692    -0.19497    -0.13650    -0.02003
  largest force 26.9 meV/Å
point 6
DAV:  14    -0.489378834711E+03   -0.47818E-06   -0.31484E-07  2624   0.460E-03
   1 F= -.48937883E+03 E0= -.48937883E+03  d E =-.343309E-58
  in kB      -3.17320    -3.47514    -5.83617    -0.24740    -0.17121     0.01276
  largest force 24.4 meV/Å
point 7
DAV:  14    -0.489379163506E+03    0.63761E-06   -0.24513E-07  2632   0.316E-03
   1 F= -.48937916E+03 E0= -.48937916E+03  d E =-.130582E-54
  in kB      -3.17502    -3.44899    -5.80118    -0.24037    -0.15194     0.00923
  largest force 19.2 meV/Å
point 8
DAV:  14    -0.489379159293E+03   -0.24976E-05   -0.40693E-06  3376   0.961E-03
   1 F= -.48937916E+03 E0= -.48937916E+03  d E =-.164859E-15
  in kB      -3.18647    -3.46321    -5.81109    -0.24069    -0.15222     0.01008
  largest force 19.7 meV/Å
point 9
DAV:  14    -0.489378196799E+03    0.59321E-07   -0.60619E-07  2784   0.416E-03
   1 F= -.48937820E+03 E0= -.48937820E+03  d E =-.767777E-77
  in kB      -3.14290    -3.39283    -5.92972    -0.19192    -0.14803     0.00666
  largest force 32.8 meV/Å
point 10
DAV:  14    -0.489379471686E+03    0.14257E-06   -0.46040E-07  2680   0.315E-03
   1 F= -.48937947E+03 E0= -.48937947E+03  d E =-.133128E-68
  in kB      -3.18281    -3.44502    -5.91072    -0.22558    -0.14710    -0.00284
  largest force 9.9 meV/Å
point 11
DAV:  14    -0.489379517032E+03   -0.22350E-06   -0.17397E-07  2544   0.285E-03
   1 F= -.48937952E+03 E0= -.48937952E+03  d E =-.777410E-63
  in kB      -3.18269    -3.46101    -5.91989    -0.21727    -0.15202    -0.00803
  largest force 13.2 meV/Å
point 12
DAV:  14    -0.489379541358E+03   -0.41357E-07   -0.13051E-07  2472   0.209E-03
   1 F= -.48937954E+03 E0= -.48937954E+03  d E =-.570080E-59
  in kB      -3.19849    -3.44917    -5.90605    -0.21848    -0.14028    -0.00362
  largest force 11.1 meV/Å
point 13
DAV:  14    -0.489379473729E+03    0.26006E-06   -0.14131E-07  2520   0.265E-03
   1 F= -.48937947E+03 E0= -.48937947E+03  d E =-.342086E-56
  in kB      -3.18081    -3.42545    -5.89016    -0.21897    -0.15151    -0.00127
  largest force 10.9 meV/Å
point 14
DAV:  14    -0.489379540921E+03    0.27234E-07   -0.14412E-07  2432   0.182E-03
   1 F= -.48937954E+03 E0= -.48937954E+03  d E =-.245125E-55
  in kB      -3.18587    -3.44300    -5.89611    -0.22547    -0.14630    -0.00603
  largest force 12.0 meV/Å
point 15
DAV:  14    -0.489379388051E+03   -0.29015E-06   -0.13006E-07  2592   0.289E-03
   1 F= -.48937939E+03 E0= -.48937939E+03  d E =-.964338E-55
  in kB      -3.20757    -3.45752    -5.91614    -0.21397    -0.14543    -0.00271
  largest force 20.9 meV/Å
point 16
DAV:  14    -0.489379583277E+03    0.81855E-08   -0.98638E-08  2480   0.163E-03
   1 F= -.48937958E+03 E0= -.48937958E+03  d E =-.565799E-54
  in kB      -3.18641    -3.43467    -5.91465    -0.21105    -0.15061    -0.00380
  largest force 8.6 meV/Å
point 17
DAV:  14    -0.489379414801E+03    0.12422E-06   -0.11057E-07  2528   0.249E-03
   1 F= -.48937941E+03 E0= -.48937941E+03  d E =-.268773E-53
  in kB      -3.18544    -3.44794    -5.90974    -0.22677    -0.14808    -0.00030
  largest force 19.0 meV/Å
point 18
DAV:  14    -0.489379590304E+03    0.47636E-07   -0.92512E-08  2432   0.166E-03
   1 F= -.48937959E+03 E0= -.48937959E+03  d E =-.383309E-53
  in kB      -3.19402    -3.44030    -5.90134    -0.21747    -0.14861    -0.00591
  largest force 7.3 meV/Å
point 19
DAV:  15    -0.489379588184E+03   -0.26676E-05   -0.28767E-06  3208   0.944E-03
   1 F= -.48937959E+03 E0= -.48937959E+03  d E =-.147496E-12
  in kB      -3.16153    -3.40993    -5.86978    -0.21813    -0.14879    -0.00511
  largest force 7.1 meV/Å
point 20
DAV:  14    -0.489379227756E+03    0.35429E-06   -0.15567E-07  2632   0.287E-03
   1 F= -.48937923E+03 E0= -.48937923E+03  d E =-.167888E-69
  in kB      -3.18551    -3.46182    -5.98304    -0.20979    -0.13392     0.02007
  largest force 20.7 meV/Å
point 21
DAV:  14    -0.489379590840E+03   -0.31344E-06   -0.15690E-07  2624   0.231E-03
   1 F= -.48937959E+03 E0= -.48937959E+03  d E =-.110150E-61
  in kB      -3.19535    -3.44175    -5.90257    -0.21741    -0.14844    -0.00588
  largest force 7.3 meV/Å
point 22
DAV:  14    -0.489379590354E+03   -0.69849E-09   -0.24395E-09  2432   0.249E-04
   1 F= -.48937959E+03 E0= -.48937959E+03  d E =-.156050E-58
  in kB      -3.19451    -3.44105    -5.90176    -0.21746    -0.14854    -0.00581
  largest force 7.6 meV/Å
```

The last point's cell, positions and forces are:

```
  volume of cell :     1202.17
      direct lattice vectors                 reciprocal lattice vectors
     9.776009800 -0.001937900 -0.000616700     0.102284904 -0.028016795 -0.012133975
     2.740752000 10.005762400  0.000672900     0.000017536  0.099940032 -0.036072844
     2.672796400  4.435388800 12.289570800     0.000005132 -0.000006878  0.081371173

 POSITION                                       TOTAL-FORCE (eV/Angst)
 -----------------------------------------------------------------------------------
      1.39059      1.69968      2.37399         0.000424     -0.000139      0.000747
      7.70435      2.65381      1.81748        -0.001867     -0.001370     -0.001228
      4.22681      3.54910      1.09148        -0.004982     -0.002846     -0.000587
      6.14809      5.70332      3.21695         0.001086     -0.000735     -0.000353
     10.44476      4.49784      0.39450        -0.000289     -0.000165     -0.000150
      2.74761      6.51717      2.49869         0.002118      0.002864      0.003085
      8.99879      7.55565      1.83458        -0.001317      0.000311      0.001021
      5.57657      8.57335      1.09567        -0.000110     -0.000441     -0.000231
     11.91071      9.51167      0.30900         0.000414     -0.000922     -0.001288
      8.20903      4.91827     11.91174        -0.000859     -0.000354      0.000454
      7.55284      7.72359      9.83315         0.002225      0.006091      0.003974
      9.61320      9.92440     11.91445        -0.000338     -0.000257      0.000416
      4.73710      5.88123     11.09372        -0.000965      0.000292     -0.002660
     12.35023     11.87149     10.55897         0.000426      0.001053      0.001769
     11.00473      6.81840     10.54059         0.001363     -0.002470      0.001591
     10.17312      9.65965      8.47291         0.002020      0.002417     -0.000069
      9.00962      4.77535      8.45779         0.000732     -0.000007     -0.000239
      8.88822     12.86213      9.79947         0.001570     -0.001996      0.003513
      2.65315      3.81558      8.98313        -0.001686      0.002115     -0.000944
      4.88146      8.75666      4.83408        -0.000028      0.000172      0.000559
      6.86299     10.70118      7.31330        -0.000009     -0.000083     -0.000026
      3.17995      3.70338      4.89847         0.000704      0.000335     -0.000688
      4.03736      8.78913      8.89603        -0.000122      0.000204      0.000132
      6.12016     10.87724     11.24162         0.000171     -0.000228     -0.000115
      8.26691     10.31106      9.73832         0.000171     -0.000040     -0.000437
      6.84688     13.47592     11.18803         0.000046     -0.000195     -0.000540
      4.72994     11.38676      9.05078         0.000222     -0.000023      0.000004
      4.90079      6.10864      1.13912         0.000154     -0.000227     -0.000130
     10.96293     12.24086      8.47362         0.000116     -0.000073      0.000013
      6.88808      5.26931      9.76675         0.000136     -0.000521     -0.000321
      4.69901      3.27838      7.52774        -0.000128     -0.000083     -0.000284
     10.27884     12.44555     11.98018         0.000046     -0.000059     -0.000046
     10.94272      3.93738      6.85602         0.000142      0.000054     -0.000629
      9.55996      7.19832      8.62226         0.000586     -0.000502      0.000068
      7.90063      5.49314      5.71929        -0.000134     -0.000236      0.000096
     10.32961      4.31660     10.57750         0.000098     -0.000036     -0.000047
      4.16290      6.18172      4.73708         0.000111      0.000280     -0.000045
     12.65578      9.73166      6.44330        -0.000122     -0.000272      0.000141
     10.44220      6.87881      3.73568        -0.000015      0.000103     -0.000171
      3.26201      6.21454      9.06333         0.000058      0.000113     -0.000070
      7.00523      7.97408      3.29794        -0.000249      0.000222     -0.000222
      6.08303     11.10404      4.66292        -0.000552      0.000076      0.000151
      3.44362      9.16510      2.47976        -0.000029     -0.000149     -0.000240
      6.16444      8.15990      7.32941         0.000241      0.000122      0.000516
      9.55345     10.16136      1.99658        -0.000248     -0.000039     -0.000306
      5.65713      3.31327      3.18140        -0.000081      0.000241     -0.000121
      3.45009      1.01907      1.02614        -0.000063      0.000043     -0.000417
      9.21025      9.57217      6.07584         0.000146     -0.000019     -0.000028
      9.72095      2.00400      0.32533        -0.000086     -0.000082     -0.000403
      8.32349      5.08886      1.67724        -0.000396     -0.000073     -0.000354
      8.90884      7.40176     12.00243        -0.000494     -0.000136     -0.001034
      9.31994      2.46228      3.82213        -0.000092     -0.000132     -0.000465
      5.47719      8.26173     11.16683         0.000566     -0.000281     -0.000442
     11.04667      7.08134      0.37514         0.000231     -0.000112     -0.000125
     11.67858      9.37877     10.48484         0.000136     -0.000067      0.000127
      2.20779      4.07355      2.32689         0.000117      0.000068     -0.000294
      7.04459      2.55873      5.72568        -0.000279     -0.000197     -0.000261
     11.49237      6.87772      6.46038         0.000249     -0.000223      0.000091
      7.63202     10.94433      3.00066         0.000272     -0.000024     -0.000190
      9.28045      4.79524      3.91019        -0.000097     -0.000294     -0.000235
      7.96744      7.78532      5.45775         0.000260     -0.000022     -0.000043
     13.03785     11.81580      7.16842         0.000017     -0.000016     -0.000219
     11.12309      9.66617      4.12699        -0.000046     -0.001131     -0.000091
      5.47749      5.69011      7.23813        -0.001694      0.000104     -0.001679
 -----------------------------------------------------------------------------------
    total drift:                                0.008396     -0.014562      0.037039
```

Strain 3 reversed is ε₃ = −1%.

```
point 1
DAV:  14    -0.489371227829E+03   -0.23762E-05   -0.14996E-05  4376   0.127E-02
   1 F= -.48937123E+03 E0= -.48937123E+03  d E =-.123920E-16
  in kB       1.36623     1.22478     5.53333     0.01687    -0.03938     0.08998
  largest force 63.9 meV/Å
point 2
DAV:  14    -0.489374793089E+03   -0.82939E-06   -0.20582E-06  2920   0.730E-03
   1 F= -.48937479E+03 E0= -.48937479E+03  d E =-.362446E-75
  in kB       0.91202     1.14274     3.80261     0.22504     0.14084     0.11103
  largest force 27.0 meV/Å
point 3
DAV:  10    -0.489375038344E+03   -0.13298E-05   -0.14161E-05  4720   0.144E-02
   1 F= -.48937504E+03 E0= -.48937504E+03  d E =-.279267E-68
  in kB       0.88397     1.05776     3.57584     0.21923     0.18020     0.06380
  largest force 32.2 meV/Å
point 4
DAV:  10    -0.489375865700E+03   -0.64768E-06   -0.18104E-05  5128   0.182E-02
   1 F= -.48937587E+03 E0= -.48937587E+03  d E =-.254882E-63
  in kB       0.98858     1.05648     3.96978     0.17336     0.15002     0.14355
  largest force 46.4 meV/Å
point 5
DAV:  15    -0.489375135676E+03   -0.24249E-06   -0.41927E-06  2880   0.736E-03
   1 F= -.48937514E+03 E0= -.48937514E+03  d E =-.584087E-63
  in kB       1.06782     1.10233     4.31382     0.17411     0.09284     0.12910
  largest force 64.7 meV/Å
point 6
DAV:  14    -0.489376715888E+03   -0.76157E-07   -0.16876E-06  2776   0.774E-03
   1 F= -.48937672E+03 E0= -.48937672E+03  d E =-.387997E-60
  in kB       1.00946     1.09904     4.01930     0.17570     0.14004     0.15010
  largest force 13.2 meV/Å
point 7
DAV:  14    -0.489376879609E+03   -0.46857E-08   -0.20201E-07  2608   0.269E-03
   1 F= -.48937688E+03 E0= -.48937688E+03  d E =-.100389E-59
  in kB       1.00319     1.09622     4.06811     0.18031     0.12630     0.12608
  largest force 22.6 meV/Å
point 8
DAV:  14    -0.489376982832E+03    0.81069E-07   -0.17552E-07  2624   0.268E-03
   1 F= -.48937698E+03 E0= -.48937698E+03  d E =-.261901E-60
  in kB       0.99724     1.09130     4.04938     0.17432     0.13517     0.11092
  largest force 17.0 meV/Å
point 9
DAV:  14    -0.489376911170E+03   -0.11392E-06   -0.53566E-07  2608   0.306E-03
   1 F= -.48937691E+03 E0= -.48937691E+03  d E =-.187778E-60
  in kB       1.01058     1.07459     4.06114     0.16693     0.14570     0.12056
  largest force 21.3 meV/Å
point 10
DAV:  14    -0.489376754182E+03   -0.81855E-07   -0.45908E-07  2624   0.344E-03
   1 F= -.48937675E+03 E0= -.48937675E+03  d E =-.410000E-60
  in kB       0.99152     1.08874     4.03519     0.16613     0.13129     0.12387
  largest force 29.1 meV/Å
point 11
DAV:  14    -0.489377112467E+03   -0.10437E-06   -0.55569E-07  2608   0.349E-03
   1 F= -.48937711E+03 E0= -.48937711E+03  d E =-.539815E-60
  in kB       1.00529     1.07691     4.06231     0.16755     0.14213     0.11992
  largest force 15.8 meV/Å
point 12
DAV:  14    -0.489377108690E+03   -0.18782E-05   -0.22983E-05  4968   0.138E-02
   1 F= -.48937711E+03 E0= -.48937711E+03  d E =-.894470E-13
  in kB       1.00311     1.07361     4.05885     0.16757     0.14221     0.12006
  largest force 15.5 meV/Å
point 13
DAV:  14    -0.489376247863E+03   -0.88985E-08   -0.46130E-07  2664   0.311E-03
   1 F= -.48937625E+03 E0= -.48937625E+03  d E =-.784084E-76
  in kB       0.98810     1.12651     4.00395     0.19254     0.12747     0.07787
  largest force 22.7 meV/Å
point 14
DAV:  14    -0.489377212360E+03   -0.35427E-06   -0.50905E-07  2624   0.377E-03
   1 F= -.48937721E+03 E0= -.48937721E+03  d E =-.733330E-72
  in kB       1.00815     1.08928     4.05557     0.17014     0.13783     0.11611
  largest force 6.9 meV/Å
point 15
DAV:  14    -0.489377066666E+03   -0.20525E-06   -0.11172E-07  2432   0.238E-03
   1 F= -.48937707E+03 E0= -.48937707E+03  d E =-.123028E-69
  in kB       1.02138     1.09315     4.07667     0.16169     0.13869     0.12162
  largest force 14.9 meV/Å
point 16
DAV:  14    -0.489377205878E+03    0.14698E-06   -0.71331E-08  2432   0.165E-03
   1 F= -.48937721E+03 E0= -.48937721E+03  d E =-.185680E-69
  in kB       1.00682     1.08910     4.04737     0.16670     0.13684     0.11296
  largest force 8.0 meV/Å
point 17
DAV:  14    -0.489377087363E+03   -0.11929E-06   -0.12495E-07  2544   0.287E-03
   1 F= -.48937709E+03 E0= -.48937709E+03  d E =-.168306E-69
  in kB       1.02030     1.09162     4.03685     0.17121     0.14682     0.12644
  largest force 16.8 meV/Å
point 18
DAV:  14    -0.489377214009E+03   -0.57169E-06   -0.69306E-08  2448   0.174E-03
   1 F= -.48937721E+03 E0= -.48937721E+03  d E =-.601243E-69
  in kB       1.01887     1.09832     4.07114     0.16521     0.13467     0.11473
  largest force 9.1 meV/Å
point 19
DAV:  14    -0.489377027273E+03    0.59406E-06   -0.16066E-07  2544   0.351E-03
   1 F= -.48937703E+03 E0= -.48937703E+03  d E =-.877874E-69
  in kB       1.01111     1.08015     4.02306     0.16969     0.14541     0.11577
  largest force 16.6 meV/Å
point 20
DAV:  14    -0.489377185934E+03   -0.75306E-08   -0.69675E-08  2464   0.140E-03
   1 F= -.48937719E+03 E0= -.48937719E+03  d E =-.118006E-68
  in kB       1.01377     1.10093     4.02331     0.16803     0.14063     0.10875
  largest force 13.4 meV/Å
point 21
DAV:  14    -0.489376703096E+03   -0.19527E-06   -0.22794E-07  2624   0.254E-03
   1 F= -.48937670E+03 E0= -.48937670E+03  d E =-.390445E-68
  in kB       1.03379     1.09398     4.09775     0.16569     0.12922     0.13041
  largest force 19.7 meV/Å
point 22
DAV:  14    -0.489377212040E+03    0.84013E-06   -0.22581E-07  2624   0.416E-03
   1 F= -.48937721E+03 E0= -.48937721E+03  d E =-.124610E-67
  in kB       1.00924     1.09074     4.05690     0.17029     0.13788     0.11605
  largest force 5.2 meV/Å
point 23
DAV:  14    -0.489377212128E+03   -0.21100E-09   -0.21791E-09  2360   0.258E-04
   1 F= -.48937721E+03 E0= -.48937721E+03  d E =-.342309E-67
  in kB       1.01028     1.09139     4.05806     0.17017     0.13787     0.11627
  largest force 5.1 meV/Å
```

The last point's cell, positions and forces are:

```
  volume of cell :     1178.36
      direct lattice vectors                 reciprocal lattice vectors
     9.776009800 -0.001937900 -0.000604500     0.102284904 -0.028016795 -0.012379106
     2.740752000 10.005762400  0.000659500     0.000017536  0.099940032 -0.036801588
     2.672796400  4.435388800 12.046213000     0.000005132 -0.000006877  0.083015034

 POSITION                                       TOTAL-FORCE (eV/Angst)
 -----------------------------------------------------------------------------------
      1.42055      1.68698      2.38613        -0.000800     -0.000011      0.000774
      7.70682      2.64811      1.78801         0.000279     -0.000768     -0.000493
      4.21990      3.55268      1.05982         0.001172      0.000436     -0.000456
      6.19082      5.69997      3.15945        -0.000365      0.000025     -0.001203
     10.43611      4.49451      0.38712        -0.000435     -0.000110     -0.000112
      2.74607      6.51692      2.45961        -0.000878      0.000570     -0.001263
      8.99470      7.55815      1.79076        -0.000691      0.000009     -0.000997
      5.57278      8.57249      1.08187         0.001351     -0.000969      0.001644
     11.90744      9.52252      0.30527         0.001225      0.000787      0.000076
      8.21998      4.93333     11.66405         0.000401     -0.000050      0.000217
      7.53950      7.72907      9.59034         0.003786     -0.001115      0.003196
      9.59802      9.93105     11.66966        -0.000097     -0.001060     -0.000739
      4.73783      5.88261     10.88747        -0.002347      0.001027     -0.002924
     12.35468     11.88142     10.35103         0.000684     -0.000370     -0.000045
     10.99775      6.82111     10.33037        -0.000003      0.000460     -0.000352
     10.18512      9.66188      8.27946         0.000714     -0.000903      0.000420
      9.00037      4.78980      8.21545        -0.000594      0.000762      0.002855
      8.89052     12.85800      9.59388         0.000027      0.000072      0.000662
      2.64160      3.81223      8.80607         0.001476     -0.000166      0.002370
      4.88292      8.74681      4.75607        -0.000587      0.000067      0.000126
      6.85604     10.70540      7.15796        -0.000177      0.000117     -0.000350
      3.24148      3.70331      4.82163         0.000402      0.000257      0.000006
      4.02139      8.79918      8.72499        -0.000176     -0.000395      0.000318
      6.12268     10.87774     11.01089         0.000191      0.000330     -0.000267
      8.27653     10.31582      9.53477         0.000163     -0.000298     -0.000016
      6.84596     13.47210     10.95969         0.000264      0.000187      0.000109
      4.72578     11.38913      8.85255        -0.000022      0.000004      0.000336
      4.90543      6.10306      1.12251        -0.000268     -0.000203     -0.000387
     10.97559     12.24456      8.29903         0.000006     -0.000152      0.000446
      6.89297      5.26761      9.54948         0.000891      0.000064      0.000604
      4.68543      3.26526      7.36672        -0.000363     -0.000154      0.000045
     10.27906     12.44956     11.74293         0.000090     -0.000022     -0.000335
     10.95403      3.94834      6.67963        -0.000195      0.000058      0.000118
      9.56273      7.20516      8.42400         0.000780     -0.000014     -0.000210
      7.90106      5.47133      5.65005        -0.000824      0.000220     -0.000519
     10.33391      4.32358     10.35163         0.000384     -0.000028      0.000160
      4.18305      6.18614      4.64768         0.000225     -0.000037     -0.000269
     12.64093      9.71615      6.32935        -0.000487      0.000057      0.000321
     10.42829      6.88003      3.67596        -0.000391      0.000005     -0.000471
      3.27395      6.21496      8.88382        -0.000016     -0.000116      0.001281
      7.00875      7.98419      3.24256        -0.000477     -0.000018     -0.000898
      6.00939     11.11022      4.55569        -0.000289      0.000199     -0.000467
      3.44747      9.14883      2.43352        -0.000053     -0.000150     -0.000652
      6.17957      8.16939      7.21474        -0.000147      0.000439     -0.000327
      9.54648     10.16759      1.94824        -0.000319      0.000184     -0.000628
      5.63644      3.30934      3.13285        -0.000343      0.000273     -0.000731
      3.44036      1.02167      0.99211        -0.000395      0.000154     -0.000414
      9.18612      9.59695      5.94046        -0.000458      0.000174     -0.000219
      9.72402      2.00488      0.33033         0.000142      0.000061      0.000008
      8.30722      5.08486      1.66431        -0.000180     -0.000018     -0.000550
      8.90747      7.40168     11.75881         0.000039      0.000021     -0.000372
      9.32144      2.44230      3.77453        -0.000226     -0.000127     -0.000357
      5.48281      8.26555     10.94645         0.000502      0.000298     -0.000012
     11.04511      7.07894      0.36638         0.000091      0.000079     -0.000175
     11.67352      9.37741     10.27838         0.000277      0.000066      0.000035
      2.19891      4.07908      2.30704        -0.000180      0.000218     -0.000345
      7.03312      2.55109      5.61609        -0.000462      0.000286     -0.000277
     11.53606      6.87162      6.33790         0.000342     -0.000339     -0.000040
      7.62291     10.94238      2.95037        -0.000205      0.000431      0.000544
      9.32765      4.77248      3.86443        -0.000445     -0.000041      0.000283
      7.95212      7.76970      5.40365        -0.000045     -0.000015     -0.000219
     13.03011     11.83023      6.98392        -0.000227     -0.000064     -0.000692
     11.12392      9.65572      4.04369        -0.000046     -0.001673      0.000450
      5.46583      5.68847      7.09763        -0.001687      0.000989      0.001380
 -----------------------------------------------------------------------------------
    total drift:                                0.002546      0.027241      0.013791
```

Strain 4 is ε₄ = 1.5%.

```
point 1
DAV:  13    -0.489378649163E+03    0.14439E-05   -0.39910E-06  3640   0.117E-02
   1 F= -.48937865E+03 E0= -.48937865E+03  d E =-.161637E-23
  in kB      -1.22906    -1.31079    -1.22281     0.08607    -3.14831     0.08893
  largest force 70.9 meV/Å
point 2
DAV:  11    -0.489380821887E+03    0.24571E-05   -0.17207E-05  4544   0.151E-02
   1 F= -.48938082E+03 E0= -.48938082E+03  d E =-.174641E-15
  in kB      -1.22549    -1.40666    -1.48179     0.20573    -2.44791     0.14437
  largest force 20.3 meV/Å
point 3
DAV:  10    -0.489381242286E+03   -0.41795E-06   -0.67932E-06  3720   0.138E-02
   1 F= -.48938124E+03 E0= -.48938124E+03  d E =-.977994E-11
  in kB      -1.13010    -1.32460    -1.43160     0.21996    -2.48124     0.12928
  largest force 46.7 meV/Å
point 4
DAV:  12    -0.489381150832E+03    0.12576E-05   -0.20684E-05  4488   0.186E-02
   1 F= -.48938115E+03 E0= -.48938115E+03  d E =-.213510E-71
  in kB      -1.14209    -1.38074    -1.44886     0.19448    -2.56557     0.12203
  largest force 16.5 meV/Å
point 5
DAV:  14    -0.489380518017E+03    0.10101E-05   -0.46026E-07  2640   0.595E-03
   1 F= -.48938052E+03 E0= -.48938052E+03  d E =-.664367E-63
  in kB      -1.10961    -1.35857    -1.33635     0.15832    -2.58811     0.14154
  largest force 26.8 meV/Å
point 6
DAV:  14    -0.489381473404E+03    0.34910E-07   -0.53797E-07  2624   0.398E-03
   1 F= -.48938147E+03 E0= -.48938147E+03  d E =-.645713E-59
  in kB      -1.13711    -1.37388    -1.41748     0.18716    -2.54338     0.14019
  largest force 23.3 meV/Å
point 7
DAV:  14    -0.489381581096E+03   -0.34597E-07   -0.21056E-07  2544   0.291E-03
   1 F= -.48938158E+03 E0= -.48938158E+03  d E =-.507466E-58
  in kB      -1.12567    -1.36042    -1.42423     0.18544    -2.53514     0.13977
  largest force 12.8 meV/Å
point 8
DAV:  14    -0.489381577668E+03   -0.13382E-05   -0.38562E-06  3296   0.874E-03
   1 F= -.48938158E+03 E0= -.48938158E+03  d E =-.330413E-18
  in kB      -1.11780    -1.35361    -1.41570     0.18544    -2.53522     0.14013
  largest force 12.3 meV/Å
point 9
DAV:  14    -0.489381084289E+03    0.72163E-07   -0.27784E-07  2680   0.330E-03
   1 F= -.48938108E+03 E0= -.48938108E+03  d E =-.346842E-11
  in kB      -1.12063    -1.38380    -1.52252     0.20880    -2.52703     0.15188
  largest force 22.1 meV/Å
point 10
DAV:  14    -0.489381732065E+03   -0.49361E-06   -0.18179E-07  2624   0.261E-03
   1 F= -.48938173E+03 E0= -.48938173E+03  d E =-.577771E-75
  in kB      -1.12305    -1.36363    -1.42908     0.19711    -2.52297     0.13316
  largest force 8.9 meV/Å
point 11
DAV:  14    -0.489381614068E+03   -0.23959E-06   -0.60696E-07  2504   0.351E-03
   1 F= -.48938161E+03 E0= -.48938161E+03  d E =-.146406E-67
  in kB      -1.12146    -1.36683    -1.46348     0.20644    -2.53638     0.12669
  largest force 23.6 meV/Å
point 12
DAV:  14    -0.489381754727E+03   -0.69653E-07   -0.19764E-07  2464   0.297E-03
   1 F= -.48938175E+03 E0= -.48938175E+03  d E =-.131545E-63
  in kB      -1.12898    -1.37876    -1.46080     0.19757    -2.52215     0.14185
  largest force 6.4 meV/Å
point 13
DAV:  14    -0.489381676611E+03   -0.10051E-06   -0.10036E-07  2440   0.180E-03
   1 F= -.48938168E+03 E0= -.48938168E+03  d E =-.678492E-61
  in kB      -1.14203    -1.36542    -1.42511     0.19456    -2.53804     0.13129
  largest force 10.6 meV/Å
point 14
DAV:  14    -0.489381777936E+03   -0.47294E-09   -0.86406E-08  2432   0.156E-03
   1 F= -.48938178E+03 E0= -.48938178E+03  d E =-.222861E-59
  in kB      -1.13651    -1.36758    -1.44201     0.20156    -2.53153     0.13566
  largest force 5.6 meV/Å
point 15
DAV:  15    -0.489381775269E+03   -0.41823E-06   -0.26384E-06  3104   0.897E-03
   1 F= -.48938178E+03 E0= -.48938178E+03  d E =-.507440E-15
  in kB      -1.14916    -1.38089    -1.45332     0.20156    -2.53161     0.13605
  largest force 6.5 meV/Å
point 16
DAV:  14    -0.489381590404E+03    0.10063E-06   -0.10906E-07  2632   0.230E-03
   1 F= -.48938159E+03 E0= -.48938159E+03  d E =-.873058E-78
  in kB      -1.11906    -1.36494    -1.50685     0.20542    -2.54068     0.12950
  largest force 21.4 meV/Å
point 17
DAV:  14    -0.489381747769E+03   -0.17355E-06   -0.10368E-07  2576   0.188E-03
   1 F= -.48938175E+03 E0= -.48938175E+03  d E =-.116612E-67
  in kB      -1.11998    -1.35736    -1.46981     0.20738    -2.53440     0.13898
  largest force 9.6 meV/Å
point 18
DAV:  14    -0.489381612396E+03   -0.22581E-06   -0.15761E-07  2600   0.213E-03
   1 F= -.48938161E+03 E0= -.48938161E+03  d E =-.322042E-63
  in kB      -1.14493    -1.36017    -1.41048     0.20004    -2.54335     0.12658
  largest force 19.5 meV/Å
point 19
DAV:  14    -0.489381757034E+03   -0.74942E-09   -0.76002E-08  2472   0.155E-03
   1 F= -.48938176E+03 E0= -.48938176E+03  d E =-.818759E-61
  in kB      -1.13686    -1.36140    -1.43030     0.20482    -2.53211     0.14302
  largest force 9.7 meV/Å
point 20
DAV:  14    -0.489381570826E+03    0.13572E-06   -0.96068E-08  2536   0.219E-03
   1 F= -.48938157E+03 E0= -.48938157E+03  d E =-.368812E-59
  in kB      -1.13994    -1.36446    -1.50228     0.21170    -2.54397     0.13345
  largest force 20.9 meV/Å
point 21
DAV:  14    -0.489381777926E+03   -0.36803E-06   -0.21864E-07  2528   0.407E-03
   1 F= -.48938178E+03 E0= -.48938178E+03  d E =-.422658E-58
  in kB      -1.13596    -1.36671    -1.44152     0.20163    -2.53145     0.13557
  largest force 5.9 meV/Å
point 22
DAV:  14    -0.489381777895E+03   -0.17826E-08   -0.22149E-09  2296   0.250E-04
   1 F= -.48938178E+03 E0= -.48938178E+03  d E =-.165428E-57
  in kB      -1.13593    -1.36692    -1.44145     0.20157    -2.53151     0.13567
  largest force 5.9 meV/Å
```

The last point's cell, positions and forces are:

```
  volume of cell :     1190.20
      direct lattice vectors                 reciprocal lattice vectors
     9.776009800 -0.001942500 -0.000625100     0.102284904 -0.027926451 -0.012045866
     2.740752000 10.005767400  0.075709400     0.000017536  0.100218921 -0.037185214
     2.672796400  4.526648000 12.201157300     0.000005132 -0.000623299  0.082189559

 POSITION                                       TOTAL-FORCE (eV/Angst)
 -----------------------------------------------------------------------------------
      1.41758      1.70665      2.40500         0.001367     -0.001445      0.000379
      7.70547      2.66372      1.82724         0.000510     -0.000054     -0.000969
      4.21779      3.54698      1.09360        -0.000487      0.000331     -0.000092
      6.17053      5.71804      3.21876        -0.001500     -0.000433     -0.001276
     10.43439      4.49816      0.42692        -0.000071      0.001484      0.002238
      2.74813      6.53365      2.52680        -0.002742      0.001153     -0.000902
      8.99995      7.55915      1.86600         0.000357      0.002565     -0.001293
      5.57771      8.57633      1.14728         0.000602      0.000461      0.000220
     11.91113      9.51786      0.37253        -0.000155      0.000570      0.000132
      8.21626      5.01488     11.82765        -0.001743      0.001790     -0.000582
      7.54197      7.80581      9.75446         0.001706     -0.002404     -0.005093
      9.59781     10.01742     11.87102        -0.001073      0.001094      0.000865
      4.74085      5.96359     11.03239        -0.000043     -0.000269      0.000254
     12.34736     11.95538     10.54537         0.000045     -0.000260      0.000324
     11.00382      6.89614     10.49347        -0.000135      0.000235      0.000611
     10.17556      9.72320      8.45312        -0.000680     -0.000667     -0.000308
      8.99572      4.86167      8.34386        -0.000059     -0.004964     -0.000733
      8.89517     12.94384      9.78504        -0.000020     -0.000217      0.000179
      2.64655      3.88385      8.92994         0.000014     -0.000661      0.000826
      4.88037      8.77953      4.86636         0.000248      0.000349     -0.000273
      6.85145     10.76375      7.30826         0.000242     -0.000523      0.000139
      3.21055      3.73430      4.89051        -0.000016      0.000466     -0.000111
      4.02224      8.87007      8.87656         0.000644     -0.000417      0.000547
      6.12066     10.95915     11.20704        -0.000154     -0.000507      0.000110
      8.27140     10.39292      9.70857        -0.000001      0.000270      0.000247
      6.84763     13.55630     11.17568        -0.000106      0.000266      0.000071
      4.72671     11.45965      9.03785        -0.000029      0.000217      0.000014
      4.90349      6.11402      1.17484        -0.000021      0.000038      0.000311
     10.97429     12.32182      8.47786         0.000212      0.000278     -0.000019
      6.89244      5.34904      9.69522         0.000119      0.000403     -0.000038
      4.69102      3.32942      7.46983         0.000042      0.000212     -0.000013
     10.27968     12.53559     11.95217         0.000069     -0.000046      0.000233
     10.95670      4.00538      6.78879         0.000261      0.000545     -0.000293
      9.57103      7.28132      8.57830         0.000277      0.000208      0.000065
      7.91085      5.52233      5.75745        -0.000026     -0.000095      0.000104
     10.33346      4.40201     10.49250         0.000293      0.000221      0.000038
      4.17841      6.20889      4.73777        -0.000478      0.000071     -0.000054
     12.64794      9.78668      6.46485         0.000002      0.000517      0.000069
     10.43581      6.88833      3.76082         0.000320     -0.000449     -0.000136
      3.27104      6.28844      9.02150         0.000004      0.000367     -0.000213
      7.00423      7.99419      3.33018        -0.000214      0.000156     -0.000008
      6.03095     11.13667      4.68017        -0.000053     -0.000120     -0.000021
      3.43636      9.16084      2.53109         0.000151     -0.000197      0.000026
      6.17312      8.22491      7.34001        -0.000025      0.000137     -0.000045
      9.54423     10.17060      2.04532        -0.000048      0.000181      0.000504
      5.64514      3.32161      3.18173        -0.000178      0.000105      0.000042
      3.44191      1.01780      1.01451        -0.000024      0.000133      0.000209
      9.19414      9.63256      6.06357        -0.000403     -0.000134     -0.000179
      9.72144      2.00286      0.35056         0.000007      0.000290      0.000072
      8.31109      5.09624      1.71758        -0.000080     -0.000105     -0.000050
      8.90741      7.49234     11.93613         0.000096      0.000230      0.000431
      9.32162      2.47721      3.82601         0.000085     -0.000379     -0.000019
      5.48208      8.34531     11.11468         0.000151      0.000031      0.000101
     11.04724      7.07748      0.42383        -0.000124      0.000219      0.000146
     11.67570      9.45944     10.45908         0.000011      0.000090      0.000142
      2.20789      4.08547      2.34237         0.000234     -0.000289      0.000385
      7.03881      2.60175      5.69631        -0.000101      0.000450      0.000295
     11.52432      6.93575      6.45061        -0.000154      0.000220     -0.000061
      7.62841     10.95598      3.05843        -0.000022      0.000050      0.000020
      9.31045      4.80451      3.94875         0.000059      0.000136      0.000357
      7.96942      7.81609      5.48601        -0.000054      0.000585      0.000254
     13.03185     11.88452      7.16481        -0.000029     -0.000347      0.000045
     11.12602      9.70092      4.15598        -0.000637     -0.001050     -0.000375
      5.46182      5.75303      7.21084         0.003559     -0.001092      0.002154
 -----------------------------------------------------------------------------------
    total drift:                                0.000504      0.048604     -0.010844
```

Strain 4 reversed is ε₄ = −1.5%.

```
point 1
DAV:  13    -0.489379723384E+03    0.71740E-06   -0.27302E-05  5128   0.172E-02
   1 F= -.48937972E+03 E0= -.48937972E+03  d E =-.542732E-16
  in kB      -1.04935    -0.95541    -1.19959    -0.11699     3.06746    -0.11232
  largest force 71.8 meV/Å
point 2
DAV:  11    -0.489381746337E+03   -0.14389E-05   -0.83187E-06  3664   0.134E-02
   1 F= -.48938175E+03 E0= -.48938175E+03  d E =-.606098E-83
  in kB      -1.18287    -0.94374    -1.01072    -0.18843     2.43210    -0.12562
  largest force 19.6 meV/Å
point 3
DAV:  10    -0.489381622177E+03    0.10646E-06   -0.97590E-06  4136   0.142E-02
   1 F= -.48938162E+03 E0= -.48938162E+03  d E =-.780120E-74
  in kB      -1.23082    -0.98059    -1.02962    -0.20251     2.44741    -0.11134
  largest force 48.8 meV/Å
point 4
DAV:  10    -0.489381998562E+03   -0.94144E-07   -0.10400E-05  4096   0.191E-02
   1 F= -.48938200E+03 E0= -.48938200E+03  d E =-.182592E-69
  in kB      -1.18506    -0.90925    -0.95983    -0.15807     2.60062    -0.11025
  largest force 57.0 meV/Å
point 5
DAV:  14    -0.489381513636E+03    0.51243E-06   -0.70260E-07  2736   0.643E-03
   1 F= -.48938151E+03 E0= -.48938151E+03  d E =-.509674E-66
  in kB      -1.11917    -0.95582    -0.87070    -0.18312     2.59159    -0.15787
  largest force 22.1 meV/Å
point 6
DAV:  14    -0.489382384956E+03    0.33935E-07   -0.13230E-06  2768   0.798E-03
   1 F= -.48938238E+03 E0= -.48938238E+03  d E =-.104467E-62
  in kB      -1.17666    -0.91212    -0.95758    -0.16506     2.58742    -0.11414
  largest force 16.2 meV/Å
point 7
DAV:  14    -0.489382654095E+03   -0.15498E-08   -0.22115E-07  2600   0.231E-03
   1 F= -.48938265E+03 E0= -.48938265E+03  d E =-.286495E-60
  in kB      -1.17241    -0.92070    -0.99757    -0.16864     2.55327    -0.12947
  largest force 19.5 meV/Å
point 8
DAV:  14    -0.489382650678E+03   -0.10168E-06   -0.87243E-06  3944   0.966E-03
   1 F= -.48938265E+03 E0= -.48938265E+03  d E =-.100572E-11
  in kB      -1.16472    -0.91390    -0.98977    -0.16887     2.55295    -0.12918
  largest force 18.8 meV/Å
point 9
DAV:  14    -0.489381513997E+03   -0.56967E-06   -0.46137E-07  2680   0.318E-03
   1 F= -.48938151E+03 E0= -.48938151E+03  d E =-.884479E-76
  in kB      -1.12064    -0.86640    -0.93108    -0.16245     2.53687    -0.12908
  largest force 21.1 meV/Å
point 10
DAV:  14    -0.489382839369E+03    0.19925E-06   -0.19854E-07  2624   0.286E-03
   1 F= -.48938284E+03 E0= -.48938284E+03  d E =-.391142E-66
  in kB      -1.16211    -0.91694    -0.99041    -0.16852     2.54346    -0.13813
  largest force 12.4 meV/Å
point 11
DAV:  14    -0.489382680767E+03   -0.14478E-06   -0.33576E-07  2608   0.241E-03
   1 F= -.48938268E+03 E0= -.48938268E+03  d E =-.141175E-61
  in kB      -1.15440    -0.90317    -1.03230    -0.15910     2.54253    -0.15570
  largest force 23.1 meV/Å
point 12
DAV:  14    -0.489382825815E+03    0.12149E-06   -0.30718E-07  2592   0.370E-03
   1 F= -.48938283E+03 E0= -.48938283E+03  d E =-.362381E-60
  in kB      -1.16406    -0.90949    -0.96879    -0.17185     2.52390    -0.14383
  largest force 16.5 meV/Å
point 13
DAV:  14    -0.489382535032E+03    0.33178E-08   -0.19543E-07  2592   0.249E-03
   1 F= -.48938254E+03 E0= -.48938254E+03  d E =-.350461E-59
  in kB      -1.18454    -0.91641    -0.98366    -0.16115     2.54580    -0.14716
  largest force 17.0 meV/Å
point 14
DAV:  14    -0.489382925397E+03   -0.75255E-07   -0.21197E-07  2584   0.263E-03
   1 F= -.48938293E+03 E0= -.48938293E+03  d E =-.923716E-59
  in kB      -1.16743    -0.91064    -0.97652    -0.16871     2.52863    -0.14454
  largest force 8.6 meV/Å
point 15
DAV:  14    -0.489382941367E+03    0.15723E-07   -0.79373E-08  2432   0.170E-03
   1 F= -.48938294E+03 E0= -.48938294E+03  d E =-.247972E-58
  in kB      -1.16981    -0.92233    -0.98712    -0.16569     2.54336    -0.14506
  largest force 10.5 meV/Å
point 16
DAV:  14    -0.489382944802E+03    0.15018E-07   -0.94192E-08  2400   0.179E-03
   1 F= -.48938294E+03 E0= -.48938294E+03  d E =-.860903E-58
  in kB      -1.16972    -0.92864    -0.99805    -0.17034     2.54240    -0.14150
  largest force 10.3 meV/Å
point 17
DAV:  14    -0.489382851531E+03   -0.51798E-07   -0.96186E-08  2448   0.182E-03
   1 F= -.48938285E+03 E0= -.48938285E+03  d E =-.263491E-57
  in kB      -1.16447    -0.92000    -0.99486    -0.16992     2.54511    -0.14226
  largest force 14.7 meV/Å
point 18
DAV:  14    -0.489382947967E+03    0.39363E-07   -0.71188E-08  2440   0.163E-03
   1 F= -.48938295E+03 E0= -.48938295E+03  d E =-.452807E-57
  in kB      -1.17488    -0.92349    -0.98766    -0.17400     2.53794    -0.14625
  largest force 7.1 meV/Å
point 19
DAV:  14    -0.489382945129E+03   -0.17930E-05   -0.94311E-06  3992   0.101E-02
   1 F= -.48938295E+03 E0= -.48938295E+03  d E =-.346884E-12
  in kB      -1.15520    -0.90591    -0.96780    -0.17451     2.53783    -0.14574
  largest force 7.2 meV/Å
point 20
DAV:  14    -0.489382511275E+03    0.67455E-07   -0.13429E-07  2624   0.237E-03
   1 F= -.48938251E+03 E0= -.48938251E+03  d E =-.360016E-74
  in kB      -1.14627    -0.91856    -1.03242    -0.15213     2.54815    -0.13608
  largest force 22.0 meV/Å
point 21
DAV:  14    -0.489382948083E+03   -0.23645E-06   -0.15469E-07  2600   0.263E-03
   1 F= -.48938295E+03 E0= -.48938295E+03  d E =-.189809E-64
  in kB      -1.17521    -0.92369    -0.98795    -0.17393     2.53798    -0.14633
  largest force 7.1 meV/Å
point 22
DAV:  14    -0.489382947996E+03   -0.63301E-09   -0.24217E-09  2432   0.248E-04
   1 F= -.48938295E+03 E0= -.48938295E+03  d E =-.248289E-61
  in kB      -1.17543    -0.92413    -0.98807    -0.17401     2.53789    -0.14625
  largest force 7.0 meV/Å
```

The last point's cell, positions and forces are:

```
  volume of cell :     1190.20
      direct lattice vectors                 reciprocal lattice vectors
     9.776009800 -0.001933300 -0.000596100     0.102284904 -0.028110291 -0.012466142
     2.740752000 10.005757400 -0.074377000     0.000017535  0.099672387 -0.035686029
     2.672796400  4.344129600 12.134626500     0.000005132  0.000609543  0.082189456

 POSITION                                       TOTAL-FORCE (eV/Angst)
 -----------------------------------------------------------------------------------
      1.40928      1.68622      2.36390        -0.000016      0.002209      0.002804
      7.70399      2.63754      1.78525         0.000073      0.000652      0.000934
      4.22289      3.54685      1.04558         0.000783      0.000614      0.000879
      6.18776      5.68205      3.14839        -0.001120     -0.001394     -0.001042
     10.44498      4.48986      0.35259         0.001328     -0.000792      0.001048
      2.74831      6.49715      2.43681        -0.001271      0.006661     -0.001905
      8.99721      7.55148      1.75337        -0.000414     -0.000046      0.000870
      5.57505      8.56809      1.02891        -0.002050     -0.000313     -0.001923
     11.91242      9.51319      0.23764        -0.000228     -0.000427      0.000005
      8.21447      4.84683     11.74824         0.000081     -0.001321     -0.000297
      7.53728      7.65569      9.63554         0.002673     -0.000517     -0.000255
      9.59185      9.83575     11.72114         0.002243     -0.001015     -0.001467
      4.72612      5.80072     10.95000         0.003746     -0.002245      0.000839
     12.35056     11.79521     10.36963        -0.000053     -0.000632      0.000720
     10.99712      6.74501     10.38573         0.000428      0.001307     -0.000393
     10.17468      9.59728      8.30829        -0.000355      0.001713      0.000919
      9.01348      4.70636      8.32760         0.005341      0.004195     -0.001616
      8.89215     12.78613      9.60522        -0.000429     -0.000566     -0.000528
      2.64262      3.74170      8.86127         0.000059      0.000248      0.000141
      4.88703      8.72709      4.72285        -0.001216     -0.000391     -0.000088
      6.86554     10.64396      7.15805        -0.000895      0.000470     -0.001174
      3.22514      3.67707      4.83692         0.000402     -0.000443      0.000690
      4.01971      8.72030      8.74139        -0.000191     -0.000241      0.000044
      6.11867     10.79859     11.04779        -0.000152     -0.000272      0.000246
      8.26679     10.23467      9.56484        -0.000285     -0.000008     -0.000117
      6.84698     13.39148     10.96954        -0.000286     -0.000162     -0.000211
      4.72773     11.31413      8.86639        -0.000184     -0.000036     -0.000127
      4.90262      6.09745      1.08688        -0.000090     -0.000205      0.000034
     10.96449     12.16059      8.29581        -0.000321     -0.000092      0.000168
      6.88925      5.18937      9.61685        -0.000326     -0.000001     -0.000421
      4.69294      3.21422      7.41984        -0.000213     -0.000129      0.000024
     10.27802     12.36109     11.77135        -0.000217     -0.000288      0.000056
     10.94055      3.87698      6.74557        -0.000272      0.000031      0.000209
      9.55638      7.12158      8.46924        -0.000108      0.000129      0.000116
      7.89098      5.44285      5.61924        -0.000489     -0.000148     -0.000090
     10.33073      4.23674     10.43801        -0.000213     -0.000084     -0.000027
      4.17371      6.16292      4.64663        -0.000370     -0.000239     -0.000306
     12.64903      9.65921      6.30570        -0.000441      0.000025     -0.000103
     10.43507      6.86591      3.65202         0.000057     -0.000688     -0.000053
      3.26277      6.13941      8.92532        -0.000317     -0.000089      0.000042
      7.01386      7.96476      3.21071        -0.000332     -0.000319      0.000191
      6.05626     11.08073      4.53146         0.000031     -0.000335      0.000047
      3.45663      9.15216      2.38151        -0.000305     -0.000320      0.000065
      6.17217      8.10566      7.21607        -0.000510      0.000036     -0.000384
      9.55812     10.15751      1.90240        -0.000388     -0.000184     -0.000144
      5.64888      3.30011      3.13470        -0.000368     -0.000298      0.000039
      3.44980      1.02322      1.00072        -0.000346     -0.000337     -0.000007
      9.20141      9.53599      5.95414        -0.000285     -0.000241     -0.000048
      9.72560      2.00544      0.30808        -0.000242     -0.000224     -0.000007
      8.31635      5.07767      1.62625        -0.000311     -0.000312      0.000187
      8.90724      7.31106     11.82396        -0.000252     -0.000113      0.000170
      9.32301      2.42940      3.77163        -0.000519     -0.000350     -0.000190
      5.47408      8.18243     10.99480        -0.000262     -0.000160     -0.000213
     11.04351      7.08170      0.31938        -0.000177     -0.000244     -0.000149
     11.67074      9.29713     10.30954        -0.000222     -0.000152     -0.000134
      2.20350      4.06739      2.29258        -0.000049     -0.000305      0.000072
      7.04265      2.50659      5.64658        -0.000401     -0.000294     -0.000036
     11.50634      6.81031      6.34715        -0.000273     -0.000010     -0.000031
      7.62868     10.93072      2.89140        -0.000213     -0.000087      0.000071
      9.30193      4.76054      3.83162        -0.000202     -0.000276      0.000027
      7.95822      7.73471      5.37370        -0.000289     -0.000192     -0.000042
     13.03725     11.75870      6.98960        -0.000273     -0.000213     -0.000053
     11.12454      9.61866      4.01468        -0.000180      0.000062      0.000280
      5.46947      5.63064      7.12131         0.001675     -0.000601      0.001642
 -----------------------------------------------------------------------------------
    total drift:                               -0.018654      0.026330      0.023857
```

Strain 5 is ε₅ = 1.5%.

```
point 1
DAV:  13    -0.489377037851E+03    0.29013E-05   -0.53951E-06  3744   0.128E-02
   1 F= -.48937704E+03 E0= -.48937704E+03  d E =-.644407E-11
  in kB      -0.51372    -0.88555    -1.18704    -0.04736     0.10327    -3.48072
  largest force 72.4 meV/Å
point 2
DAV:  12    -0.489381852674E+03    0.63368E-06   -0.47054E-06  3440   0.115E-02
   1 F= -.48938185E+03 E0= -.48938185E+03  d E =-.126981E-69
  in kB      -0.96308    -1.18333    -1.24715    -0.02777     0.13547    -2.26631
  largest force 19.7 meV/Å
point 3
DAV:  10    -0.489381723876E+03    0.95397E-06   -0.77950E-06  3768   0.135E-02
   1 F= -.48938172E+03 E0= -.48938172E+03  d E =-.965034E-66
  in kB      -0.83146    -1.03221    -1.09991    -0.01410     0.15269    -2.14080
  largest force 24.6 meV/Å
point 4
DAV:  10    -0.489382537452E+03   -0.90554E-06   -0.14381E-05  4760   0.146E-02
   1 F= -.48938254E+03 E0= -.48938254E+03  d E =-.322568E-62
  in kB      -0.83098    -0.98964    -1.14482     0.00539     0.14050    -2.35668
  largest force 37.3 meV/Å
point 5
DAV:  14    -0.489382039088E+03    0.64372E-06   -0.40121E-07  2656   0.562E-03
   1 F= -.48938204E+03 E0= -.48938204E+03  d E =-.191563E-58
  in kB      -0.74218    -1.08653    -1.10974    -0.03099     0.15841    -2.46761
  largest force 20.8 meV/Å
point 6
DAV:  14    -0.489382882227E+03    0.66953E-07   -0.74193E-07  2648   0.429E-03
   1 F= -.48938288E+03 E0= -.48938288E+03  d E =-.177197E-56
  in kB      -0.81337    -1.01670    -1.14394    -0.00140     0.14673    -2.35502
  largest force 14.3 meV/Å
point 7
DAV:  14    -0.489383123753E+03    0.49164E-07   -0.46596E-07  2568   0.286E-03
   1 F= -.48938312E+03 E0= -.48938312E+03  d E =-.316417E-54
  in kB      -0.77984    -1.05184    -1.11099    -0.00973     0.13933    -2.36384
  largest force 18.7 meV/Å
point 8
DAV:  14    -0.489382755493E+03    0.25655E-07   -0.30515E-07  2624   0.492E-03
   1 F= -.48938276E+03 E0= -.48938276E+03  d E =-.116083E-52
  in kB      -0.78910    -1.10022    -1.07128    -0.03260     0.12967    -2.34008
  largest force 32.6 meV/Å
point 9
DAV:  14    -0.489383270307E+03    0.18503E-07   -0.17107E-07  2608   0.303E-03
   1 F= -.48938327E+03 E0= -.48938327E+03  d E =-.120129E-52
  in kB      -0.80760    -1.06911    -1.13564    -0.01103     0.13867    -2.35233
  largest force 5.8 meV/Å
point 10
DAV:  14    -0.489383270300E+03   -0.69122E-09   -0.27040E-09  2360   0.260E-04
   1 F= -.48938327E+03 E0= -.48938327E+03  d E =-.147025E-52
  in kB      -0.80707    -1.06890    -1.13551    -0.01104     0.13864    -2.35230
  largest force 5.9 meV/Å
```

The last point's cell, positions and forces are:

```
  volume of cell :     1190.20
      direct lattice vectors                 reciprocal lattice vectors
     9.776005200 -0.001937900  0.072709500     0.102382578 -0.028016795 -0.013023184
     2.740757000 10.005762400  0.021221800     0.000290804  0.099940032 -0.036435753
     2.764055600  4.435388800 12.187937900    -0.000611289 -0.000006877  0.082189469

 POSITION                                       TOTAL-FORCE (eV/Angst)
 -----------------------------------------------------------------------------------
      1.40592      1.69918      2.36587        -0.001184     -0.000653     -0.003875
      7.70332      2.64481      1.86340        -0.000817     -0.001251     -0.000876
      4.23115      3.54731      1.11486         0.000830      0.000466      0.000620
      6.18736      5.69474      3.20404         0.000502     -0.000764      0.000567
     10.44883      4.49636      0.47060         0.000679      0.002086      0.000304
      2.76178      6.51532      2.50423         0.001564      0.004594      0.003315
      9.00999      7.55895      1.88189         0.001202      0.000130      0.000758
      5.56762      8.58758      1.11091         0.000379      0.000188      0.000011
     11.88925      9.51096      0.39567        -0.000851     -0.000793     -0.000442
      8.30438      4.93381     11.84044         0.000545      0.000634     -0.000618
      7.62441      7.73652      9.77651         0.001255      0.000956      0.003363
      9.69914      9.93548     11.86122        -0.000546      0.000076     -0.000257
      4.80821      5.88154     11.01980         0.000002      0.000877     -0.000759
     12.42811     11.87458     10.54680         0.000061      0.000157      0.000475
     11.07469      6.82336     10.51379        -0.000030      0.000061      0.000690
     10.28246      9.66672      8.43245        -0.000542      0.002028     -0.000927
      9.07428      4.79152      8.38647        -0.000149      0.000147     -0.000561
      8.96788     12.86471      9.76659        -0.000823      0.000055     -0.000145
      2.70734      3.81451      8.90724        -0.000569      0.000089     -0.000296
      4.90062      8.75520      4.83753         0.000028     -0.000698     -0.000145
      6.93320     10.70156      7.29374         0.000821     -0.000837      0.000365
      3.27236      3.69625      4.87648        -0.001339     -0.000693      0.000262
      4.10179      8.79095      8.84330         0.001279     -0.000713      0.000221
      6.20760     10.87723     11.16617        -0.000358     -0.000384      0.000040
      8.35780     10.31342      9.69220        -0.000060     -0.000116      0.000535
      6.92857     13.47576     11.13182         0.000216     -0.000217      0.000098
      4.79841     11.38613      8.99223         0.000494     -0.000364      0.000226
      4.90537      6.10771      1.16042         0.000108     -0.000088      0.000262
     11.03668     12.25452      8.47022        -0.000120     -0.000264      0.000118
      6.96575      5.27665      9.71432        -0.000185      0.000499      0.000256
      4.74997      3.27391      7.49387        -0.000086     -0.000647      0.000231
     10.36582     12.45018     11.94269        -0.000152     -0.000157     -0.000098
     11.01929      3.93136      6.84401        -0.000181     -0.000246      0.000100
      9.63846      7.21183      8.59965        -0.000421     -0.000386      0.000186
      7.97408      5.47768      5.78302         0.000043     -0.000166      0.000238
     10.41233      4.32312     10.53580        -0.000128     -0.000293     -0.000397
      4.21670      6.18132      4.72229        -0.000436     -0.000461      0.000221
     12.68142      9.71337      6.51874         0.000234     -0.000734      0.000504
     10.45552      6.88327      3.78302        -0.000661      0.000391     -0.000603
      3.33556      6.21623      8.99116        -0.000367     -0.000140     -0.000058
      7.02975      7.96833      3.33321        -0.000183     -0.000594     -0.000200
      6.08099     11.09836      4.67998         0.000345     -0.000677     -0.000155
      3.45470      9.15574      2.48981         0.000695     -0.000542     -0.000362
      6.23298      8.16588      7.30880         0.000457     -0.000839     -0.000408
      9.56280     10.16212      2.02798        -0.000048     -0.000171      0.000643
      5.66445      3.30669      3.21163        -0.000285     -0.000183      0.000161
      3.44987      1.02378      1.04502        -0.000125     -0.000256     -0.000150
      9.25000      9.58268      6.06503         0.000929     -0.000224     -0.000366
      9.72059      2.00455      0.39584         0.000019     -0.000319     -0.000156
      8.32122      5.08413      1.74353        -0.000127     -0.000221      0.000125
      8.99640      7.40687     11.95177        -0.000193     -0.000329      0.000811
      9.33776      2.44243      3.86143         0.000174     -0.000804     -0.000403
      5.55664      8.26536     11.09920        -0.000361     -0.000031      0.000488
     11.04167      7.08051      0.45117        -0.000247      0.000105     -0.000334
     11.75352      9.38335     10.47534         0.000481     -0.000100     -0.000072
      2.21355      4.07713      2.34280        -0.000185      0.000325      0.000022
      7.08122      2.56207      5.73483        -0.000326      0.000026      0.000166
     11.56394      6.86277      6.47052        -0.000707     -0.000176     -0.000291
      7.64089     10.91843      3.03606         0.000103     -0.000339      0.000134
      9.32467      4.78055      3.95251        -0.000231      0.000933      0.000276
      7.98302      7.78089      5.48474         0.000248     -0.000414     -0.000050
     13.10689     11.81355      7.17727         0.000069      0.000332      0.000536
     11.14593      9.67172      4.16771        -0.001656      0.000516     -0.001676
      5.53040      5.68912      7.20555         0.000916      0.001615     -0.002649
 -----------------------------------------------------------------------------------
    total drift:                               -0.007337      0.007013      0.012208
```

Strain 5 reversed is ε₅ = −1.5%.

```
point 1
DAV:  13    -0.489377908148E+03    0.11903E-06   -0.31270E-06  3640   0.138E-02
   1 F= -.48937791E+03 E0= -.48937791E+03  d E =-.192296E-15
  in kB      -1.59595    -1.45424    -0.99606     0.02006    -0.10319     3.40505
  largest force 64.5 meV/Å
point 2
DAV:  11    -0.489381876556E+03   -0.21834E-05   -0.31406E-05  5952   0.189E-02
   1 F= -.48938188E+03 E0= -.48938188E+03  d E =-.762546E-76
  in kB      -1.29288    -1.25576    -0.95039     0.03675    -0.15431     2.27587
  largest force 20.9 meV/Å
point 3
DAV:   9    -0.489382342595E+03   -0.26667E-05   -0.31346E-05  6104   0.304E-02
   1 F= -.48938234E+03 E0= -.48938234E+03  d E =-.762594E-70
  in kB      -1.36348    -1.32604    -0.99664     0.00773    -0.13026     2.31725
  largest force 64.0 meV/Å
point 4
DAV:  10    -0.489382242249E+03   -0.63059E-06   -0.13568E-05  4416   0.183E-02
   1 F= -.48938224E+03 E0= -.48938224E+03  d E =-.545543E-67
  in kB      -1.32438    -1.25583    -0.94571     0.02087    -0.13745     2.43529
  largest force 56.1 meV/Å
point 5
DAV:  14    -0.489382546110E+03    0.33057E-06   -0.12722E-06  2736   0.781E-03
   1 F= -.48938255E+03 E0= -.48938255E+03  d E =-.462273E-66
  in kB      -1.26810    -1.26547    -0.84688     0.01024    -0.14398     2.39356
  largest force 24.1 meV/Å
point 6
DAV:  14    -0.489382456121E+03    0.64603E-07   -0.30486E-07  2624   0.282E-03
   1 F= -.48938246E+03 E0= -.48938246E+03  d E =-.141866E-64
  in kB      -1.25946    -1.26982    -0.91217     0.02182    -0.12125     2.31931
  largest force 18.0 meV/Å
point 7
DAV:  14    -0.489382898398E+03   -0.25000E-07   -0.38393E-07  2624   0.281E-03
   1 F= -.48938290E+03 E0= -.48938290E+03  d E =-.202464E-63
  in kB      -1.26065    -1.22317    -0.90688     0.01888    -0.14662     2.34735
  largest force 18.5 meV/Å
point 8
DAV:  14    -0.489382562084E+03   -0.21637E-06   -0.30185E-07  2640   0.324E-03
   1 F= -.48938256E+03 E0= -.48938256E+03  d E =-.207239E-62
  in kB      -1.30101    -1.26473    -0.85931     0.00973    -0.11320     2.42983
  largest force 23.4 meV/Å
point 9
DAV:  14    -0.489383236854E+03   -0.34947E-06   -0.55129E-07  2624   0.432E-03
   1 F= -.48938324E+03 E0= -.48938324E+03  d E =-.235470E-61
  in kB      -1.28356    -1.24975    -0.90531     0.01982    -0.15053     2.37147
  largest force 12.0 meV/Å
point 10
DAV:  14    -0.489383084307E+03   -0.12929E-07   -0.20360E-07  2560   0.279E-03
   1 F= -.48938308E+03 E0= -.48938308E+03  d E =-.207845E-60
  in kB      -1.28346    -1.26900    -0.89320     0.02030    -0.13024     2.38683
  largest force 26.5 meV/Å
point 11
DAV:  14    -0.489383213577E+03    0.60565E-07   -0.11892E-07  2480   0.257E-03
   1 F= -.48938321E+03 E0= -.48938321E+03  d E =-.311522E-60
  in kB      -1.28382    -1.27423    -0.90831     0.01348    -0.12191     2.37458
  largest force 11.8 meV/Å
point 12
DAV:  14    -0.489383105200E+03   -0.20127E-06   -0.19522E-07  2560   0.352E-03
   1 F= -.48938311E+03 E0= -.48938311E+03  d E =-.748067E-60
  in kB      -1.28758    -1.26531    -0.88177     0.01885    -0.15726     2.36147
  largest force 16.9 meV/Å
point 13
DAV:  14    -0.489383247384E+03   -0.34648E-07   -0.10140E-07  2456   0.208E-03
   1 F= -.48938325E+03 E0= -.48938325E+03  d E =-.346763E-59
  in kB      -1.27215    -1.25641    -0.88489     0.01215    -0.13831     2.37040
  largest force 11.1 meV/Å
point 14
DAV:  15    -0.489383245327E+03   -0.19249E-05   -0.18503E-06  3184   0.786E-03
   1 F= -.48938325E+03 E0= -.48938325E+03  d E =-.319313E-13
  in kB      -1.26875    -1.25521    -0.88185     0.01156    -0.13864     2.37117
  largest force 11.5 meV/Å
point 15
DAV:  14    -0.489382779797E+03   -0.29519E-07   -0.33307E-07  2632   0.299E-03
   1 F= -.48938278E+03 E0= -.48938278E+03  d E =-.554119E-70
  in kB      -1.31125    -1.29038    -0.96687     0.01189    -0.13445     2.36556
  largest force 26.1 meV/Å
point 16
DAV:  14    -0.489383324925E+03   -0.63114E-06   -0.20542E-07  2624   0.260E-03
   1 F= -.48938332E+03 E0= -.48938332E+03  d E =-.350395E-67
  in kB      -1.28299    -1.26008    -0.90765     0.01517    -0.13796     2.37327
  largest force 5.7 meV/Å
point 17
DAV:  14    -0.489383324568E+03    0.69122E-09   -0.22455E-09  2432   0.225E-04
   1 F= -.48938332E+03 E0= -.48938332E+03  d E =-.108317E-65
  in kB      -1.28185    -1.25914    -0.90676     0.01509    -0.13799     2.37345
  largest force 5.9 meV/Å
```

The last point's cell, positions and forces are:

```
  volume of cell :     1190.20
      direct lattice vectors                 reciprocal lattice vectors
     9.776014400 -0.001937900 -0.073930700     0.102198737 -0.028016795 -0.011488824
     2.740747000 10.005762400 -0.019889400    -0.000255731  0.099940032 -0.036435490
     2.581537200  4.435388800 12.147845900     0.000621554 -0.000006878  0.082189546

 POSITION                                       TOTAL-FORCE (eV/Angst)
 -----------------------------------------------------------------------------------
      1.41278      1.69030      2.39749        -0.000254      0.000553     -0.001277
      7.69626      2.65099      1.74665        -0.000086     -0.001935     -0.000698
      4.21553      3.55605      1.03847         0.000601     -0.000722     -0.000415
      6.16113      5.70550      3.17747         0.001070     -0.000714     -0.001584
     10.42643      4.48977      0.31606        -0.001161      0.001211      0.000400
      2.73080      6.51624      2.45974         0.001569      0.001865      0.002502
      8.97656      7.55834      1.74068         0.000851      0.001583      0.000155
      5.57401      8.57088      1.04812        -0.002372     -0.000806     -0.002315
     11.93424      9.50266      0.20585         0.000586     -0.000158     -0.001383
      8.12868      4.93092     11.73065         0.001056     -0.000589     -0.001170
      7.46362      7.72644      9.63635         0.002390      0.000421      0.001344
      9.50083      9.91862     11.72777         0.000176     -0.000404      0.000527
      4.64649      5.88242     10.96586        -0.000348     -0.001174     -0.000907
     12.27069     11.87299     10.37535        -0.000862      0.000174      0.000673
     10.92955      6.81594     10.35786        -0.000618     -0.000465      0.001862
     10.08202      9.64439      8.32221        -0.000430      0.000504      0.000618
      8.94454      4.77387      8.29840         0.001765      0.004235     -0.003638
      8.81983     12.85856      9.62242        -0.000469     -0.000430      0.001369
      2.57960      3.80949      8.86840        -0.000659      0.000233      0.000982
      4.85576      8.75257      4.75517         0.000053     -0.000208      0.000313
      6.79667     10.70566      7.17417        -0.000022      0.000221      0.000353
      3.15334      3.71515      4.85610        -0.000083     -0.000053     -0.000482
      3.95352      8.79434      8.77366        -0.000673      0.000119      0.000793
      6.03416     10.87158     11.08515         0.000148      0.000204      0.000402
      8.18912     10.31308      9.58008        -0.000003      0.000065      0.000698
      6.76734     13.46795     11.01175        -0.000219     -0.000157      0.000090
      4.66251     11.38684      8.90815        -0.000426     -0.000003      0.000666
      4.90180      6.10432      1.10210         0.000071     -0.000368     -0.000539
     10.90555     12.23207      8.30616        -0.000065     -0.000065      0.000687
      6.81768      5.26167      9.59971         0.000075     -0.000153      0.000251
      4.63490      3.27181      7.39464        -0.000252      0.000393      0.000250
     10.19326     12.44738     11.78039         0.000263     -0.000147     -0.000018
     10.87388      3.95399      6.69184        -0.000329     -0.000103      0.000068
      9.48742      7.19009      8.44823        -0.000369      0.000082      0.000924
      7.82927      5.49094      5.58520        -0.000048      0.000097      0.000126
     10.25478      4.31453     10.39504        -0.000220      0.000205      0.000114
      4.13105      6.18966      4.66572         0.000082     -0.000201     -0.000269
     12.61063      9.73355      6.25889        -0.000322      0.000149      0.000457
     10.41317      6.87748      3.62644        -0.000367     -0.000131     -0.000412
      3.19800      6.21005      8.95231        -0.000553      0.000074      0.000544
      6.98179      7.99474      3.20672         0.000306     -0.000390     -0.000196
      6.00556     11.11909      4.53875        -0.000082     -0.000039     -0.000201
      3.43689      9.15806      2.42116        -0.000105     -0.000434     -0.000672
      6.11264      8.16715      7.23988        -0.000015     -0.000359      0.000324
      9.53325     10.16878      1.91699         0.000284     -0.000112      0.000463
      5.63068      3.31542      3.10718         0.000115     -0.000105     -0.000501
      3.44143      1.02030      0.97070         0.000165     -0.000143     -0.000175
      9.14792      9.58740      5.95383         0.000012     -0.000207     -0.000072
      9.72571      2.00062      0.25959        -0.000356      0.000001     -0.000479
      8.30891      5.08902      1.59836        -0.000221     -0.000316     -0.000548
      8.82061      7.39838     11.80889         0.000115     -0.000305     -0.000284
      9.30512      2.46297      3.73338         0.000339      0.000071     -0.000459
      5.40193      8.25954     11.01220        -0.000195     -0.000244      0.000398
     11.05097      7.07746      0.29059        -0.000140     -0.000202     -0.000407
     11.60094      9.37135     10.29016        -0.000639     -0.000128      0.000417
      2.19599      4.07639      2.29564        -0.000106      0.000040     -0.000710
      7.00492      2.54951      5.61041        -0.000190     -0.000098     -0.000068
     11.46113      6.88639      6.32463         0.000056     -0.000021      0.000416
      7.60922     10.96281      2.91766         0.000447     -0.000001     -0.000363
      9.28056      4.78760      3.82149         0.000441     -0.000172     -0.000447
      7.94156      7.77618      5.36688        -0.000221      0.000042      0.000506
     12.96270     11.83025      6.98158        -0.000181      0.000175      0.000459
     11.10315      9.65071      3.99837         0.000264     -0.000040     -0.000949
      5.41495      5.69341      7.13207         0.000359     -0.000414      0.001484
 -----------------------------------------------------------------------------------
    total drift:                               -0.036846     -0.008228      0.018820
```

Strain 6 is ε₆ = 1.5%.

```
point 1
DAV:  14    -0.489378974026E+03    0.56863E-06   -0.95806E-06  4040   0.967E-03
   1 F= -.48937897E+03 E0= -.48937897E+03  d E =-.110908E-10
  in kB      -1.23665    -1.64407    -1.23790    -3.14099     0.09948    -0.08479
  largest force 51.9 meV/Å
point 2
DAV:  11    -0.489380631494E+03    0.14046E-05   -0.46929E-06  3312   0.120E-02
   1 F= -.48938063E+03 E0= -.48938063E+03  d E =-.144148E-62
  in kB      -1.41733    -1.46854    -1.62289    -2.59196     0.21352    -0.02444
  largest force 26.2 meV/Å
point 3
DAV:   8    -0.489380774644E+03   -0.11707E-05   -0.40185E-06  3568   0.103E-02
   1 F= -.48938077E+03 E0= -.48938077E+03  d E =-.103571E-59
  in kB      -1.36495    -1.48089    -1.54610    -2.58361     0.22914    -0.01507
  largest force 22.2 meV/Å
point 4
DAV:  10    -0.489380846430E+03   -0.34874E-06   -0.53654E-06  3184   0.795E-03
   1 F= -.48938085E+03 E0= -.48938085E+03  d E =-.191958E-57
  in kB      -1.34323    -1.58441    -1.43060    -2.70043     0.22509    -0.01309
  largest force 26.5 meV/Å
point 5
DAV:  14    -0.489381207040E+03   -0.55959E-07   -0.92087E-07  2640   0.583E-03
   1 F= -.48938121E+03 E0= -.48938121E+03  d E =-.888764E-56
  in kB      -1.37732    -1.54804    -1.42949    -2.73722     0.21444    -0.04256
  largest force 17.3 meV/Å
point 6
DAV:  14    -0.489381023708E+03    0.41851E-07   -0.52927E-07  2624   0.407E-03
   1 F= -.48938102E+03 E0= -.48938102E+03  d E =-.146518E-55
  in kB      -1.35801    -1.46021    -1.49061    -2.62207     0.22064    -0.03935
  largest force 18.8 meV/Å
point 7
DAV:  14    -0.489381041821E+03   -0.24996E-06   -0.19662E-07  2616   0.331E-03
   1 F= -.48938104E+03 E0= -.48938104E+03  d E =-.896966E-55
  in kB      -1.37798    -1.45159    -1.47569    -2.59228     0.20993    -0.02913
  largest force 17.6 meV/Å
point 8
DAV:  14    -0.489381306508E+03   -0.14059E-06   -0.30328E-07  2608   0.351E-03
   1 F= -.48938131E+03 E0= -.48938131E+03  d E =-.313966E-54
  in kB      -1.36859    -1.49960    -1.47762    -2.65411     0.21040    -0.02809
  largest force 17.5 meV/Å
point 9
DAV:  14    -0.489380145768E+03   -0.77297E-06   -0.27749E-07  2736   0.386E-03
   1 F= -.48938015E+03 E0= -.48938015E+03  d E =-.409734E-54
  in kB      -1.43251    -1.63776    -1.42003    -2.75742     0.22613    -0.05050
  largest force 86.4 meV/Å
point 10
DAV:  14    -0.489381371592E+03   -0.98880E-08   -0.21039E-06  2912   0.831E-03
   1 F= -.48938137E+03 E0= -.48938137E+03  d E =-.117755E-54
  in kB      -1.38209    -1.51186    -1.42320    -2.68591     0.20595    -0.05602
  largest force 13.1 meV/Å
point 11
DAV:  14    -0.489381446425E+03    0.12738E-06   -0.14998E-07  2536   0.317E-03
   1 F= -.48938145E+03 E0= -.48938145E+03  d E =-.272232E-54
  in kB      -1.39081    -1.50967    -1.48833    -2.65748     0.22161    -0.02785
  largest force 10.6 meV/Å
point 12
DAV:  14    -0.489381442124E+03   -0.13205E-05   -0.18698E-05  4960   0.113E-02
   1 F= -.48938144E+03 E0= -.48938144E+03  d E =-.358751E-83
  in kB      -1.39250    -1.51199    -1.49038    -2.65726     0.22174    -0.02759
  largest force 9.2 meV/Å
point 13
DAV:  14    -0.489380880689E+03   -0.44486E-06   -0.19431E-07  2640   0.236E-03
   1 F= -.48938088E+03 E0= -.48938088E+03  d E =-.333073E-64
  in kB      -1.35686    -1.48373    -1.38498    -2.66493     0.17318    -0.05301
  largest force 20.0 meV/Å
point 14
DAV:  14    -0.489381498474E+03    0.39734E-07   -0.15812E-07  2624   0.205E-03
   1 F= -.48938150E+03 E0= -.48938150E+03  d E =-.331548E-58
  in kB      -1.38103    -1.51538    -1.46700    -2.66532     0.21152    -0.03259
  largest force 8.1 meV/Å
point 15
DAV:  14    -0.489381472392E+03   -0.13343E-06   -0.18862E-07  2432   0.202E-03
   1 F= -.48938147E+03 E0= -.48938147E+03  d E =-.352189E-55
  in kB      -1.37837    -1.51522    -1.45628    -2.66400     0.21193    -0.02669
  largest force 9.8 meV/Å
point 16
DAV:  14    -0.489381483551E+03   -0.12192E-06   -0.10406E-07  2456   0.202E-03
   1 F= -.48938148E+03 E0= -.48938148E+03  d E =-.605447E-55
  in kB      -1.38731    -1.50096    -1.45452    -2.66117     0.20630    -0.03485
  largest force 10.4 meV/Å
point 17
DAV:  14    -0.489381430658E+03    0.35478E-07   -0.12182E-07  2456   0.209E-03
   1 F= -.48938143E+03 E0= -.48938143E+03  d E =-.115537E-54
  in kB      -1.38567    -1.50260    -1.48496    -2.65443     0.20553    -0.03816
  largest force 11.1 meV/Å
point 18
DAV:  14    -0.489381508987E+03   -0.40513E-07   -0.73939E-08  2432   0.150E-03
   1 F= -.48938151E+03 E0= -.48938151E+03  d E =-.249448E-54
  in kB      -1.38506    -1.50911    -1.46248    -2.66022     0.20526    -0.03388
  largest force 5.1 meV/Å
point 19
DAV:  14    -0.489381509085E+03    0.35870E-08   -0.28069E-09  2320   0.254E-04
   1 F= -.48938151E+03 E0= -.48938151E+03  d E =-.310936E-54
  in kB      -1.38464    -1.50852    -1.46201    -2.66020     0.20530    -0.03387
  largest force 4.9 meV/Å
```

The last point's cell, positions and forces are:

```
  volume of cell :     1190.20
      direct lattice vectors                 reciprocal lattice vectors
     9.775995300  0.071382200 -0.000610600     0.102500795 -0.028785550 -0.012255315
     2.815795200 10.026318000  0.000666200    -0.000732056  0.099945523 -0.036433572
     2.706061800  4.455434800 12.167891900     0.000005184 -0.000006917  0.082184884

 POSITION                                       TOTAL-FORCE (eV/Angst)
 -----------------------------------------------------------------------------------
      1.44093      1.71157      2.38878         0.000609     -0.000770     -0.000415
      7.73287      2.71069      1.80461        -0.001037      0.001848      0.000671
      4.25120      3.58263      1.07395         0.000728      0.000916      0.001143
      6.22956      5.74331      3.19028         0.001138     -0.000166     -0.001079
     10.48021      4.57126      0.38552        -0.001960     -0.003503      0.002262
      2.79513      6.53643      2.48444        -0.002488     -0.000816     -0.004189
      9.04841      7.61600      1.81055         0.000256     -0.000049      0.000010
      5.63662      8.61223      1.09395         0.000405      0.000311     -0.000514
     11.97235      9.60286      0.31137        -0.000646     -0.000273     -0.000123
      8.25238      4.98567     11.79035         0.000117      0.000864      0.002836
      7.59770      7.78702      9.70228        -0.001194      0.001006     -0.000787
      9.66878     10.00142     11.79383        -0.001510      0.001047      0.000023
      4.77168      5.91773     10.99901        -0.000607     -0.000100      0.000553
     12.43832     11.96825     10.45592        -0.001113     -0.000801      0.001133
     11.05206      6.90411     10.43985        -0.002408     -0.000954      0.002533
     10.24988      9.73879      8.37941         0.000566     -0.001785      0.001466
      9.04537      4.85886      8.33723        -0.001867      0.003781     -0.001344
      8.98913     12.93607      9.69325         0.000959      0.001101     -0.000699
      2.67824      3.83744      8.90077        -0.000256      0.000205      0.000878
      4.94021      8.79309      4.79671         0.000231     -0.000150     -0.000097
      6.93546     10.75865      7.22385         0.000236     -0.000128     -0.000080
      3.25787      3.73670      4.86643         0.000193     -0.000155     -0.000127
      4.08901      8.82802      8.80593         0.000145      0.000034      0.000027
      6.20176     10.92385     11.12848         0.000143     -0.000104     -0.000023
      8.34782     10.38299      9.63313         0.000293     -0.000321     -0.000199
      6.94690     13.52277     11.07061         0.000333     -0.000087     -0.000010
      4.81428     11.42074      8.94939         0.000236     -0.000101     -0.000122
      4.94943      6.13895      1.13376         0.000202     -0.000204      0.000028
     11.06402     12.32965      8.39238         0.000518      0.000114     -0.000061
      6.92814      5.32710      9.65510         0.000154     -0.000122      0.000016
      4.71717      3.30723      7.43679         0.000389     -0.000227     -0.000161
     10.37103     12.52295     11.86031         0.000316     -0.000059     -0.000006
     10.97695      4.02786      6.76695         0.000189     -0.000251     -0.000171
      9.61328      7.27230      8.52398         0.000163      0.000008     -0.000126
      7.93264      5.53865      5.68049        -0.000028     -0.000037     -0.000596
     10.36712      4.39689     10.46579         0.000409     -0.000169      0.000166
      4.22518      6.22102      4.69536         0.000196     -0.000041     -0.000042
     12.70787      9.83032      6.38701         0.000139     -0.000252     -0.000226
     10.47744      6.94494      3.71193         0.000195      0.000091     -0.000097
      3.31752      6.24327      8.97191         0.000146     -0.000228     -0.000181
      7.06003      8.03079      3.26647         0.000212      0.000080     -0.000036
      6.10852     11.15682      4.59468         0.000209     -0.000083      0.000133
      3.50933      9.17667      2.45334         0.000152     -0.000146     -0.000066
      6.23576      8.21622      7.27044         0.000351     -0.000153     -0.000150
      9.62721     10.22602      1.96822         0.000048     -0.000046     -0.000045
      5.67594      3.34438      3.16252         0.000222     -0.000020      0.000141
      3.45249      1.04156      1.00379         0.000287     -0.000057     -0.000060
      9.26472      9.64548      6.00101         0.000180     -0.000041     -0.000025
      9.74271      2.07589      0.32722         0.000339     -0.000043     -0.000086
      8.35191      5.14525      1.67143         0.000176      0.000020     -0.000189
      8.96260      7.46673     11.88154         0.000301     -0.000059      0.000086
      9.34936      2.51676      3.79526         0.000178     -0.000114     -0.000103
      5.53642      8.30988     11.05746         0.000237     -0.000053     -0.000159
     11.09494      7.15869      0.37446         0.000300     -0.000009     -0.000073
     11.74154      9.46267     10.38224         0.000356     -0.000073     -0.000045
      2.23845      4.09341      2.32086         0.000133     -0.000027     -0.000029
      7.07712      2.59986      5.67506         0.000295     -0.000119     -0.000123
     11.56797      6.96787      6.40116         0.000121     -0.000223     -0.000262
      7.70874     11.00682      2.97836         0.000230     -0.000026     -0.000139
      9.34921      4.84652      3.88918         0.000251      0.000107     -0.000146
      8.01555      7.83860      5.43071         0.000157     -0.000194     -0.000075
     13.13106     11.92810      7.07320         0.000306     -0.000154     -0.000110
     11.19191      9.72659      4.08179         0.000673      0.002130      0.000128
      5.51743      5.73247      7.17345        -0.000204     -0.000172     -0.000837
 -----------------------------------------------------------------------------------
    total drift:                               -0.052632      0.038924      0.034063
```

Strain 6 reversed is ε₆ = −1.5%.

```
point 1
DAV:  11    -0.489379035980E+03    0.92275E-06   -0.15627E-05  4752   0.249E-02
   1 F= -.48937904E+03 E0= -.48937904E+03  d E =-.272796E-12
  in kB      -1.00764    -0.56839    -1.11483     3.21187    -0.10521    -0.01424
  largest force 57.9 meV/Å
point 2
DAV:  10    -0.489380622308E+03   -0.30957E-05   -0.18111E-05  5208   0.187E-02
   1 F= -.48938062E+03 E0= -.48938062E+03  d E =-.274332E-67
  in kB      -0.90160    -0.81925    -0.85281     2.69278    -0.20069    -0.01224
  largest force 23.9 meV/Å
point 3
DAV:  10    -0.489380676590E+03    0.64093E-06   -0.24700E-06  3480   0.123E-02
   1 F= -.48938068E+03 E0= -.48938068E+03  d E =-.982156E-62
  in kB      -0.85063    -0.74570    -0.81024     2.65580    -0.17268    -0.04826
  largest force 47.2 meV/Å
point 4
DAV:  10    -0.489380868295E+03   -0.11343E-05   -0.11529E-05  4312   0.168E-02
   1 F= -.48938087E+03 E0= -.48938087E+03  d E =-.254883E-59
  in kB      -0.87217    -0.71436    -0.85314     2.77717    -0.12063    -0.01141
  largest force 48.1 meV/Å
point 5
DAV:  14    -0.489380677078E+03    0.48558E-06   -0.85990E-07  2632   0.639E-03
   1 F= -.48938068E+03 E0= -.48938068E+03  d E =-.338221E-57
  in kB      -0.81496    -0.71111    -0.78656     2.79528    -0.17786     0.00251
  largest force 19.1 meV/Å
point 6
DAV:  14    -0.489380845148E+03   -0.17833E-07   -0.93327E-07  2656   0.512E-03
   1 F= -.48938085E+03 E0= -.48938085E+03  d E =-.181304E-56
  in kB      -0.81178    -0.77282    -0.80609     2.71064    -0.17472    -0.01428
  largest force 16.4 meV/Å
point 7
DAV:  14    -0.489380702395E+03    0.91030E-07   -0.47623E-07  2624   0.429E-03
   1 F= -.48938070E+03 E0= -.48938070E+03  d E =-.716135E-57
  in kB      -0.84883    -0.79282    -0.83726     2.67364    -0.18231    -0.05807
  largest force 19.6 meV/Å
point 8
DAV:  14    -0.489381203510E+03   -0.16269E-06   -0.51102E-07  2632   0.354E-03
   1 F= -.48938120E+03 E0= -.48938120E+03  d E =-.253225E-56
  in kB      -0.82314    -0.74904    -0.83372     2.71532    -0.17074    -0.04791
  largest force 20.3 meV/Å
point 9
DAV:  14    -0.489381200694E+03    0.23125E-05   -0.33828E-06  3576   0.105E-02
   1 F= -.48938120E+03 E0= -.48938120E+03  d E =-.111033E-10
  in kB      -0.84315    -0.77112    -0.85418     2.71473    -0.17108    -0.04690
  largest force 20.2 meV/Å
point 10
DAV:  14    -0.489380271829E+03    0.10642E-06   -0.70769E-07  2736   0.407E-03
   1 F= -.48938027E+03 E0= -.48938027E+03  d E =-.343334E-65
  in kB      -0.83540    -0.78131    -0.93246     2.73243    -0.11807    -0.03540
  largest force 25.4 meV/Å
point 11
DAV:  14    -0.489381566080E+03   -0.39253E-06   -0.44043E-07  2640   0.367E-03
   1 F= -.48938157E+03 E0= -.48938157E+03  d E =-.123080E-61
  in kB      -0.81649    -0.74971    -0.85001     2.72291    -0.16750    -0.05775
  largest force 11.7 meV/Å
point 12
DAV:  14    -0.489381300306E+03    0.22019E-06   -0.18338E-07  2608   0.345E-03
   1 F= -.48938130E+03 E0= -.48938130E+03  d E =-.632900E-59
  in kB      -0.81572    -0.75810    -0.84760     2.74056    -0.16704    -0.05217
  largest force 22.1 meV/Å
point 13
DAV:  14    -0.489381625760E+03   -0.18052E-06   -0.20264E-07  2584   0.246E-03
   1 F= -.48938163E+03 E0= -.48938163E+03  d E =-.686793E-58
  in kB      -0.81777    -0.74054    -0.83763     2.72633    -0.17029    -0.05114
  largest force 12.5 meV/Å
point 14
DAV:  14    -0.489381642118E+03   -0.54060E-08   -0.93921E-08  2408   0.152E-03
   1 F= -.48938164E+03 E0= -.48938164E+03  d E =-.544759E-57
  in kB      -0.82675    -0.74359    -0.83637     2.72991    -0.17480    -0.04635
  largest force 10.4 meV/Å
point 15
DAV:  14    -0.489381660506E+03   -0.20546E-06   -0.10770E-07  2416   0.170E-03
   1 F= -.48938166E+03 E0= -.48938166E+03  d E =-.155652E-56
  in kB      -0.81961    -0.74539    -0.82504     2.72497    -0.17636    -0.03880
  largest force 4.6 meV/Å
point 16
DAV:  14    -0.489381660525E+03   -0.35652E-09   -0.19989E-09  2312   0.234E-04
   1 F= -.48938166E+03 E0= -.48938166E+03  d E =-.379718E-56
  in kB      -0.81965    -0.74548    -0.82504     2.72496    -0.17634    -0.03875
  largest force 4.4 meV/Å
```

The last point's cell, positions and forces are:

```
  volume of cell :     1190.20
      direct lattice vectors                 reciprocal lattice vectors
     9.776024300 -0.075258000 -0.000610600     0.102080520 -0.027251191 -0.012255315
     2.665708800  9.985206800  0.000666200     0.000767129  0.099945785 -0.036433572
     2.639531000  4.415342800 12.167891900     0.000005081 -0.000006840  0.082184884

 POSITION                                       TOTAL-FORCE (eV/Angst)
 -----------------------------------------------------------------------------------
      1.37590      1.68817      2.35753         0.001886     -0.002558     -0.000223
      7.68024      2.59387      1.80340        -0.000008     -0.001436     -0.001419
      4.19426      3.51922      1.07284        -0.000283     -0.000462      0.000234
      6.12083      5.65668      3.18212         0.000666      0.000218     -0.000306
     10.40091      4.41718      0.39341         0.000555     -0.000466     -0.000490
      2.70088      6.49852      2.48061         0.000391     -0.000038      0.000858
      8.94330      7.49914      1.81276         0.001153     -0.001100      0.000941
      5.51165      8.53365      1.09025        -0.001652     -0.001223      0.001645
     11.85530      9.41344      0.28829         0.000703      0.001429      0.002196
      8.18401      4.87761     11.78591        -0.000918      0.000330     -0.000228
      7.48367      7.67366      9.69301        -0.003850     -0.000349     -0.002154
      9.53021      9.85449     11.80122        -0.000495     -0.000811     -0.000008
      4.69997      5.84063     10.97932        -0.002015      0.000149      0.000604
     12.26120     11.78276     10.45985        -0.000880     -0.000431     -0.000915
     10.95341      6.73777     10.43844         0.000324     -0.000591     -0.000929
     10.10324      9.58185      8.38011         0.001133      0.002104      0.001579
      8.96341      4.71237      8.34068         0.001534     -0.000100     -0.000655
      8.79817     12.78765      9.69380         0.000378      0.001528     -0.000202
      2.61384      3.79144      8.88510         0.000834      0.000426     -0.000705
      4.81957      8.71151      4.79466         0.000223      0.000260      0.000032
      6.77797     10.65093      7.24616        -0.000296      0.000293     -0.000456
      3.17129      3.67050      4.86148         0.000019      0.000003      0.000329
      3.95277      8.76059      8.81028        -0.000461      0.000397     -0.000315
      6.03726     10.82664     11.12511        -0.000232      0.000027     -0.000035
      8.19290     10.24523      9.64083        -0.000236      0.000069     -0.000328
      6.74898     13.42162     11.07238        -0.000171      0.000143     -0.000143
      4.63985     11.35311      8.95514        -0.000140      0.000110     -0.000238
      4.85661      6.07293      1.12866         0.000140      0.000106      0.000091
     10.87529     12.15432      8.38142        -0.000071     -0.000041     -0.000361
      6.85541      5.21138      9.65837        -0.000129     -0.000274     -0.000102
      4.66864      3.23672      7.45348        -0.000142     -0.000119     -0.000168
     10.18700     12.37439     11.86486        -0.000092      0.000201      0.000250
     10.92088      3.85573      6.76829        -0.000089      0.000241      0.000027
      9.51524      7.13212      8.52599        -0.000242     -0.000023     -0.000334
      7.87276      5.42600      5.69821        -0.000218      0.000008      0.000217
     10.29818      4.24230     10.46330        -0.000123     -0.000096     -0.000134
      4.12287      6.14832      4.69110        -0.000029      0.000042      0.000261
     12.58698      9.61826      6.38309         0.000090      0.000068     -0.000134
     10.39262      6.81123      3.70018         0.000198      0.000081      0.000176
      3.21774      6.18445      8.97313        -0.000068      0.000072     -0.000373
      6.95400      7.92606      3.27776         0.000078     -0.000143      0.000231
      5.98497     11.05687      4.62255         0.000262     -0.000020      0.000276
      3.38158      9.13559      2.45729        -0.000234      0.000088      0.000248
      6.10904      8.11495      7.28322        -0.000295      0.000065      0.000128
      9.47140     10.10370      1.97822         0.000104      0.000316      0.000373
      5.61852      3.27952      3.15440         0.000067      0.000078      0.000257
      3.43796      1.00024      1.01195        -0.000028      0.000042      0.000214
      9.13192      9.52202      6.01947         0.000099      0.000269      0.000078
      9.70322      1.93064      0.32664        -0.000006      0.000074      0.000006
      8.27828      5.02961      1.67259         0.000306      0.000294      0.000100
      8.85362      7.33881     11.87954        -0.000156     -0.000046     -0.000085
      9.29553      2.38944      3.79885         0.000142      0.000164      0.000178
      5.42012      8.21513     11.05119        -0.000151      0.000036     -0.000244
     10.99649      7.00051      0.36807        -0.000085      0.000072     -0.000067
     11.60729      9.29437     10.38655         0.000012     -0.000028     -0.000328
      2.17239      4.06111      2.31268         0.000135      0.000175      0.000194
      7.00511      2.50684      5.66620         0.000042     -0.000221      0.000029
     11.45961      6.77966      6.39666         0.000251     -0.000071      0.000166
      7.54707     10.88061      2.97267         0.000038     -0.000123     -0.000204
      9.25891      4.71944      3.89159         0.000118      0.000035      0.000237
      7.90567      7.71468      5.43296        -0.000095     -0.000241     -0.000066
     12.93768     11.71667      7.08204         0.000009     -0.000070     -0.000007
     11.05364      9.58681      4.08700        -0.000273      0.001052      0.001093
      5.42113      5.64927      7.16063         0.002273      0.000013     -0.000896
 -----------------------------------------------------------------------------------
    total drift:                               -0.014359     -0.025754      0.004135
```

### From the stresses to their changes

With a finite basis, VASP's normal stresses carry an offset, which its energies don't, and which falls as one over the volume. It can be read from any strain that changes the volume, provided that both its cells settled and stayed in the same state. Between the two signs, Simpson's rule gives the work per volume as (σ₊ + 4σ₀ + σ₋)·ε/3, and the excess of that over the rise in energy per volume, divided by the change in relative volume, is the offset.

| strain | work (MPa) | rise in energy (MPa) | change in relative volume | offset (GPa) |
| --- | --- | --- | --- | --- |
| 1 | 2.23 | -0.37 | 0.020 | 0.130 |
| 2 | 2.13 | -0.34 | 0.020 | 0.124 |
| 3 | 2.25 | -0.32 | 0.020 | 0.129 |

Their median, 0.129 GPa, times the unstrained volume over the cell's own, is taken off every normal stress from here on. The values span 0.006 GPa. That leaves the unstrained cell with a stress of -0.010 -0.009 -0.006 0.001 0.003 0.001 GPa.

Strain 1. Less the offset, the relaxed stress is 0.485 0.185 0.197 0.002 -0.013 0.021 GPa, and the opposite strain's -0.549 -0.218 -0.224 0.003 0.021 -0.016. Half their difference is 0.517 0.201 0.210 0.000 -0.017 0.018 GPa. From the first points, with the atoms clamped, it is 0.614 0.231 0.243 0.004 -0.034 0.008 GPa. The atoms relaxed away from where the strain put them. Taking half the difference between the two signs, the root mean square and the largest shift of each element are, in mÅ: Na 10.3 and 19.4; Cu 14.9 and 26.1; Li 14.1 and 28.3; Ag 6.3 and 7.4; K 7.3 and 9.2; Cl 12.2 and 29.0.

Strain 2. Less the offset, the relaxed stress is 0.179 0.618 0.211 0.017 0.000 0.019 GPa, and the opposite strain's -0.225 -0.713 -0.243 -0.014 0.010 -0.030. Half their difference is 0.202 0.665 0.227 0.016 -0.005 0.025 GPa. From the first points, with the atoms clamped, it is 0.232 0.769 0.238 0.010 -0.017 0.037 GPa. The atoms relaxed away from where the strain put them. Taking half the difference between the two signs, the root mean square and the largest shift of each element are, in mÅ: Na 6.8 and 12.2; Cu 13.4 and 18.9; Li 8.5 and 14.3; Ag 12.9 and 16.7; K 9.1 and 11.5; Cl 9.4 and 23.3.

Strain 3. Less the offset, the relaxed stress is 0.192 0.217 0.463 0.015 0.001 0.022 GPa, and the opposite strain's -0.231 -0.239 -0.536 -0.014 -0.012 -0.017. Half their difference is 0.212 0.228 0.499 0.014 0.006 0.019 GPa. From the first points, with the atoms clamped, it is 0.248 0.242 0.651 -0.001 0.008 0.004 GPa. The atoms relaxed away from where the strain put them. Taking half the difference between the two signs, the root mean square and the largest shift of each element are, in mÅ: Na 16.2 and 32.4; Cu 24.4 and 30.7; Li 15.5 and 38.7; Ag 5.7 and 6.1; K 16.5 and 22.2; Cl 13.2 and 37.7.

Strain 4. Less the offset, the relaxed stress is -0.015 0.008 0.015 0.253 -0.014 -0.020 GPa, and the opposite strain's -0.011 -0.036 -0.030 -0.254 0.015 0.017. Half their difference is -0.002 0.022 0.023 0.253 -0.014 -0.019 GPa. From the first points, with the atoms clamped, it is 0.009 0.018 0.001 0.311 -0.010 -0.010 GPa. The atoms relaxed away from where the strain put them. Taking half the difference between the two signs, the root mean square and the largest shift of each element are, in mÅ: Na 9.6 and 12.0; Cu 14.3 and 24.2; Li 10.2 and 32.8; Ag 9.7 and 10.7; K 13.4 and 17.3; Cl 12.3 and 29.8.

Strain 5. Less the offset, the relaxed stress is -0.048 -0.022 -0.015 -0.014 0.235 0.001 GPa, and the opposite strain's -0.001 -0.003 -0.038 0.014 -0.237 -0.002. Half their difference is -0.024 -0.010 0.011 -0.014 0.236 0.001 GPa. From the first points, with the atoms clamped, it is -0.054 -0.028 0.010 -0.010 0.344 0.003 GPa. The atoms relaxed away from where the strain put them. Taking half the difference between the two signs, the root mean square and the largest shift of each element are, in mÅ: Na 16.9 and 28.5; Cu 19.1 and 23.2; Li 19.3 and 44.4; Ag 10.9 and 14.1; K 15.5 and 18.2; Cl 16.8 and 50.0.

Strain 6. Less the offset, the relaxed stress is 0.010 0.022 0.018 -0.021 0.003 0.266 GPa, and the opposite strain's -0.047 -0.054 -0.046 0.018 0.004 -0.272. Half their difference is 0.028 0.038 0.032 -0.019 0.000 0.269 GPa. From the first points, with the atoms clamped, it is 0.011 0.054 0.006 -0.010 0.004 0.318 GPa. The atoms relaxed away from where the strain put them. Taking half the difference between the two signs, the root mean square and the largest shift of each element are, in mÅ: Na 10.4 and 18.1; Cu 9.2 and 12.1; Li 9.9 and 25.2; Ag 11.7 and 14.2; K 14.4 and 18.5; Cl 9.5 and 26.1.

### Checks

The energies give a second estimate of each strain's stiffness, ε·Cε/|ε|², which owes nothing to the stresses. It can be much noisier, since the number of plane waves changes in steps with the cell, and so is only a check against gross errors. The sag is the work done on a cell, by the trapezoid rule, less its rise in energy, as a mean over the two signs. It is near zero if the response is linear, and large if the atoms or electrons fell into another state.

| strain | stiffness from the stresses (GPa) | from the energies (GPa) | mean sag (meV/atom) | largest shift of an atom (mÅ) | largest stress that the fit misses (GPa) |
| --- | --- | --- | --- | --- | --- |
| 1 | 51.7 | 50.6 | 0.006 | 32.1 | 0.001 |
| 2 | 66.5 | 67.5 | -0.006 | 25.1 | 0.001 |
| 3 | 49.9 | 48.6 | 0.008 | 46.5 | 0.001 |
| 4 | 16.9 | 16.9 | 0.000 | 42.0 | 0.000 |
| 5 | 15.8 | 15.8 | 0.000 | 52.5 | 0.001 |
| 6 | 18.0 | 17.8 | 0.002 | 29.6 | 0.001 |

To test the k-mesh, strain 1's relaxed cells were calculated again on a 3×3×2 mesh, without relaxing further. Less the offset, the stress came out, in GPa, as:

```
strain 1          0.4853 0.1844 0.1969 0.0018 -0.0124 0.0210
strain 1 reversed -0.5486 -0.2186 -0.2242 0.0025 0.0209 -0.0157
```

Divided by the strain's smallest component, 1%, the change in half their difference moves a constant by at most 0.03 GPa.

To test the strain's size, strain 6 was repeated at half of it.

For ε₆ = 0.75%, the points were:

```
point 1
DAV:  14    -0.489392065876E+03   -0.12007E-06   -0.23689E-06  3312   0.810E-03
   1 F= -.48939207E+03 E0= -.48939207E+03  d E =-.762353E-12
  in kB      -1.21944    -1.42987    -1.23799    -1.58694     0.03721    -0.05160
  largest force 26.7 meV/Å
point 2
DAV:   8    -0.489392133883E+03   -0.20758E-06   -0.97624E-06  4152   0.145E-02
   1 F= -.48939213E+03 E0= -.48939213E+03  d E =-.427390E-77
  in kB      -1.36662    -1.40562    -1.48854    -1.29504     0.10078    -0.02738
  largest force 24.2 meV/Å
point 3
DAV:  10    -0.489391245389E+03   -0.13226E-06   -0.78110E-06  4016   0.194E-02
   1 F= -.48939125E+03 E0= -.48939125E+03  d E =-.140652E-71
  in kB      -1.27319    -1.21662    -1.42462    -1.12129     0.09944    -0.03890
  largest force 62.3 meV/Å
point 4
DAV:   9    -0.489392498420E+03   -0.30957E-05   -0.27116E-05  5744   0.256E-02
   1 F= -.48939250E+03 E0= -.48939250E+03  d E =-.520432E-68
  in kB      -1.36615    -1.42140    -1.46163    -1.30846     0.09590    -0.03387
  largest force 43.8 meV/Å
point 5
DAV:  14    -0.489392466296E+03    0.93962E-07   -0.17995E-07  2432   0.201E-03
   1 F= -.48939247E+03 E0= -.48939247E+03  d E =-.151208E-64
  in kB      -1.28924    -1.35922    -1.37438    -1.32312     0.08349    -0.04120
  largest force 14.3 meV/Å
point 6
DAV:  14    -0.489392261614E+03   -0.37412E-06   -0.23064E-07  2600   0.283E-03
   1 F= -.48939226E+03 E0= -.48939226E+03  d E =-.738126E-63
  in kB      -1.26157    -1.33814    -1.31782    -1.34893     0.07904    -0.02414
  largest force 27.1 meV/Å
point 7
DAV:  14    -0.489392613685E+03   -0.10500E-06   -0.17780E-07  2520   0.216E-03
   1 F= -.48939261E+03 E0= -.48939261E+03  d E =-.201363E-60
  in kB      -1.27396    -1.35833    -1.34969    -1.34830     0.08693    -0.04172
  largest force 10.0 meV/Å
point 8
DAV:  14    -0.489392494635E+03    0.21663E-06   -0.18340E-07  2560   0.262E-03
   1 F= -.48939249E+03 E0= -.48939249E+03  d E =-.650386E-59
  in kB      -1.26970    -1.35927    -1.36366    -1.36092     0.08104    -0.03543
  largest force 17.2 meV/Å
point 9
DAV:  14    -0.489392590414E+03   -0.24002E-06   -0.13921E-07  2456   0.201E-03
   1 F= -.48939259E+03 E0= -.48939259E+03  d E =-.506803E-57
  in kB      -1.26333    -1.35931    -1.35885    -1.35086     0.08756    -0.03318
  largest force 13.5 meV/Å
point 10
DAV:  14    -0.489392418647E+03   -0.41785E-06   -0.24194E-07  2592   0.291E-03
   1 F= -.48939242E+03 E0= -.48939242E+03  d E =-.124533E-55
  in kB      -1.28576    -1.36368    -1.36376    -1.33856     0.07551    -0.05298
  largest force 17.3 meV/Å
point 11
DAV:  14    -0.489392661686E+03   -0.55988E-07   -0.20515E-07  2520   0.205E-03
   1 F= -.48939266E+03 E0= -.48939266E+03  d E =-.175137E-55
  in kB      -1.26161    -1.35812    -1.35455    -1.35115     0.08602    -0.03317
  largest force 9.3 meV/Å
point 12
DAV:  14    -0.489392666757E+03    0.35361E-07   -0.87353E-08  2416   0.180E-03
   1 F= -.48939267E+03 E0= -.48939267E+03  d E =-.398878E-55
  in kB      -1.27030    -1.36390    -1.36609    -1.35020     0.08677    -0.03673
  largest force 9.2 meV/Å
point 13
DAV:  14    -0.489392688345E+03   -0.74215E-09   -0.21755E-07  2392   0.202E-03
   1 F= -.48939269E+03 E0= -.48939269E+03  d E =-.561681E-55
  in kB      -1.26956    -1.35867    -1.36796    -1.35193     0.08604    -0.04256
  largest force 10.8 meV/Å
point 14
DAV:  14    -0.489392683947E+03    0.43707E-07   -0.16656E-05  4728   0.127E-02
   1 F= -.48939268E+03 E0= -.48939268E+03  d E =-.635763E-14
  in kB      -1.26672    -1.35684    -1.36522    -1.35210     0.08611    -0.04196
  largest force 4.6 meV/Å
point 15
DAV:  14    -0.489392688112E+03   -0.26630E-08   -0.70708E-09  2624   0.452E-04
   1 F= -.48939269E+03 E0= -.48939269E+03  d E =-.648229E-69
  in kB      -1.27047    -1.36015    -1.36906    -1.35197     0.08610    -0.04245
  largest force 4.5 meV/Å
```

For ε₆ = −0.75%, the points were:

```
point 1
DAV:  14    -0.489392169296E+03    0.19431E-05   -0.15194E-05  4536   0.117E-02
   1 F= -.48939217E+03 E0= -.48939217E+03  d E =-.386413E-11
  in kB      -1.10064    -0.89393    -1.17332     1.59610    -0.06248    -0.01488
  largest force 28.2 meV/Å
point 2
DAV:   8    -0.489392316744E+03   -0.28587E-05   -0.55473E-06  3672   0.139E-02
   1 F= -.48939232E+03 E0= -.48939232E+03  d E =-.401255E-74
  in kB      -1.08434    -1.02902    -1.06451     1.33053    -0.11832    -0.02882
  largest force 23.1 meV/Å
point 3
DAV:  12    -0.489390962569E+03    0.24254E-05   -0.45486E-06  3464   0.106E-02
   1 F= -.48939096E+03 E0= -.48939096E+03  d E =-.109880E-65
  in kB      -1.06615    -1.17157    -0.99899     1.11456    -0.13466    -0.02372
  largest force 31.0 meV/Å
point 4
DAV:  12    -0.489392757112E+03    0.13943E-05   -0.57419E-06  3608   0.103E-02
   1 F= -.48939276E+03 E0= -.48939276E+03  d E =-.155820E-62
  in kB      -1.09087    -1.02868    -1.06577     1.33554    -0.11437    -0.02522
  largest force 8.7 meV/Å
point 5
DAV:  14    -0.489392483393E+03    0.30243E-06   -0.24358E-07  2624   0.427E-03
   1 F= -.48939248E+03 E0= -.48939248E+03  d E =-.410693E-61
  in kB      -1.09381    -0.99120    -1.09470     1.38278    -0.10262    -0.02388
  largest force 28.6 meV/Å
point 6
DAV:  14    -0.489392820511E+03   -0.33910E-06   -0.15019E-07  2584   0.246E-03
   1 F= -.48939282E+03 E0= -.48939282E+03  d E =-.112067E-59
  in kB      -1.07989    -1.01135    -1.05864     1.36588    -0.10271    -0.01892
  largest force 8.0 meV/Å
point 7
DAV:  14    -0.489392807243E+03    0.34728E-07   -0.85390E-08  2432   0.196E-03
   1 F= -.48939281E+03 E0= -.48939281E+03  d E =-.113286E-58
  in kB      -1.08076    -0.99945    -1.08589     1.38737    -0.10182    -0.02237
  largest force 15.4 meV/Å
point 8
DAV:  14    -0.489392805152E+03   -0.20138E-05   -0.25286E-06  3288   0.838E-03
   1 F= -.48939281E+03 E0= -.48939281E+03  d E =-.650582E-11
  in kB      -1.08407    -1.00498    -1.08832     1.38684    -0.10210    -0.02154
  largest force 14.1 meV/Å
point 9
DAV:  14    -0.489392293803E+03   -0.25198E-06   -0.38476E-07  2664   0.361E-03
   1 F= -.48939229E+03 E0= -.48939229E+03  d E =-.699177E-68
  in kB      -1.01030    -0.99907    -1.01559     1.36414    -0.09429     0.01151
  largest force 18.2 meV/Å
point 10
DAV:  14    -0.489392810003E+03    0.20314E-06   -0.26396E-07  2624   0.257E-03
   1 F= -.48939281E+03 E0= -.48939281E+03  d E =-.330092E-63
  in kB      -1.06770    -1.00491    -1.06405     1.37415    -0.09793    -0.02089
  largest force 12.0 meV/Å
point 11
DAV:  14    -0.489392797487E+03   -0.97665E-07   -0.11392E-07  2496   0.209E-03
   1 F= -.48939280E+03 E0= -.48939280E+03  d E =-.100891E-61
  in kB      -1.04211    -1.00779    -1.05768     1.36645    -0.08926    -0.01341
  largest force 11.5 meV/Å
point 12
DAV:  14    -0.489392811793E+03    0.25282E-06   -0.85395E-08  2432   0.177E-03
   1 F= -.48939281E+03 E0= -.48939281E+03  d E =-.157586E-60
  in kB      -1.05293    -1.00577    -1.09417     1.37741    -0.08898    -0.02294
  largest force 12.9 meV/Å
point 13
DAV:  14    -0.489392783029E+03   -0.54587E-06   -0.10222E-07  2440   0.240E-03
   1 F= -.48939278E+03 E0= -.48939278E+03  d E =-.201076E-59
  in kB      -1.05809    -1.00747    -1.04894     1.37529    -0.10901    -0.01789
  largest force 10.9 meV/Å
point 14
DAV:  14    -0.489392736928E+03    0.52465E-06   -0.20341E-07  2480   0.420E-03
   1 F= -.48939274E+03 E0= -.48939274E+03  d E =-.139530E-58
  in kB      -1.06870    -0.99823    -1.05780     1.37866    -0.09036    -0.01785
  largest force 12.4 meV/Å
point 15
DAV:  14    -0.489392715711E+03   -0.32465E-07   -0.10550E-07  2496   0.201E-03
   1 F= -.48939272E+03 E0= -.48939272E+03  d E =-.469952E-58
  in kB      -1.05518    -0.98625    -1.07261     1.37634    -0.09526    -0.02776
  largest force 14.9 meV/Å
point 16
DAV:  14    -0.489392765950E+03   -0.26658E-06   -0.19492E-07  2528   0.379E-03
   1 F= -.48939277E+03 E0= -.48939277E+03  d E =-.271070E-57
  in kB      -1.04206    -1.01034    -1.07440     1.37524    -0.09680    -0.02366
  largest force 12.3 meV/Å
point 17
DAV:  14    -0.489392717156E+03   -0.12501E-06   -0.10285E-07  2488   0.212E-03
   1 F= -.48939272E+03 E0= -.48939272E+03  d E =-.722509E-57
  in kB      -1.06296    -0.99455    -1.06097     1.37360    -0.09842    -0.01627
  largest force 16.5 meV/Å
point 18
DAV:  14    -0.489392737851E+03    0.19056E-07   -0.99134E-08  2536   0.169E-03
   1 F= -.48939274E+03 E0= -.48939274E+03  d E =-.225355E-56
  in kB      -1.07299    -1.00076    -1.05280     1.37412    -0.09982    -0.02452
  largest force 14.1 meV/Å
point 19
DAV:  14    -0.489392721711E+03   -0.78770E-07   -0.15411E-07  2560   0.239E-03
   1 F= -.48939272E+03 E0= -.48939272E+03  d E =-.172568E-56
  in kB      -1.05236    -1.01187    -1.07495     1.37555    -0.08495    -0.01814
  largest force 13.5 meV/Å
point 20
DAV:  14    -0.489392783011E+03   -0.24079E-06   -0.11254E-07  2472   0.206E-03
   1 F= -.48939278E+03 E0= -.48939278E+03  d E =-.301190E-56
  in kB      -1.05834    -1.00781    -1.04932     1.37526    -0.10897    -0.01801
  largest force 10.9 meV/Å
point 21
DAV:  14    -0.489392783008E+03   -0.98953E-09   -0.21512E-09  2296   0.254E-04
   1 F= -.48939278E+03 E0= -.48939278E+03  d E =-.345858E-56
  in kB      -1.05716    -1.00671    -1.04810     1.37526    -0.10904    -0.01797
  largest force 10.9 meV/Å
```

Less the offset, the relaxed stress is -0.002 0.007 0.008 -0.009 0.004 0.135 GPa, and the opposite strain's -0.023 -0.028 -0.024 0.011 0.002 -0.138. Half their difference is 0.011 0.018 0.016 -0.010 0.001 0.136 GPa. Doubled, that is 0.021 0.035 0.032 -0.020 0.002 0.273 GPa, against the whole strain's 0.028 0.038 0.032 -0.019 0.000 0.269. The difference has a part of 0.0032 GPa that is common to the three normal stresses, and at most 0.0038 GPa besides. The first is read as noise in the pressure, which any strain would have, and over a normal strain of 1% it is 0.32 GPa in a constant. The second holds noise as well as any curvature, and over the whole strain's smallest component, 1.5%, it is 0.25 GPa.

### The tensor

A least-squares fit of a tensor with the crystal's symmetry to all these stresses has 15 to spare. It leaves at most 0.13 GPa unexplained in a constant, and a standard deviation of 0.08 GPa. With the atoms relaxed it is, in GPa:

```
    51.7     20.2     21.1     -0.1     -1.6      1.9
    20.2     66.5     22.8      1.5     -0.6      2.5
    21.1     22.8     49.9      1.5      0.7      2.1
    -0.1      1.5      1.5     16.9     -0.9     -1.3
    -1.6     -0.6      0.7     -0.9     15.8      0.0
     1.9      2.5      2.1     -1.3      0.0     18.0
```

With the atoms clamped it is:

```
    61.4     23.2     24.6      0.5     -3.5      0.8
    23.2     76.9     24.0      1.1     -1.8      3.6
    24.6     24.0     65.1      0.0      0.7      0.4
     0.5      1.1      0.0     20.7     -0.7     -0.7
    -3.5     -1.8      0.7     -0.7     23.0      0.2
     0.8      3.6      0.4     -0.7      0.2     21.2
```

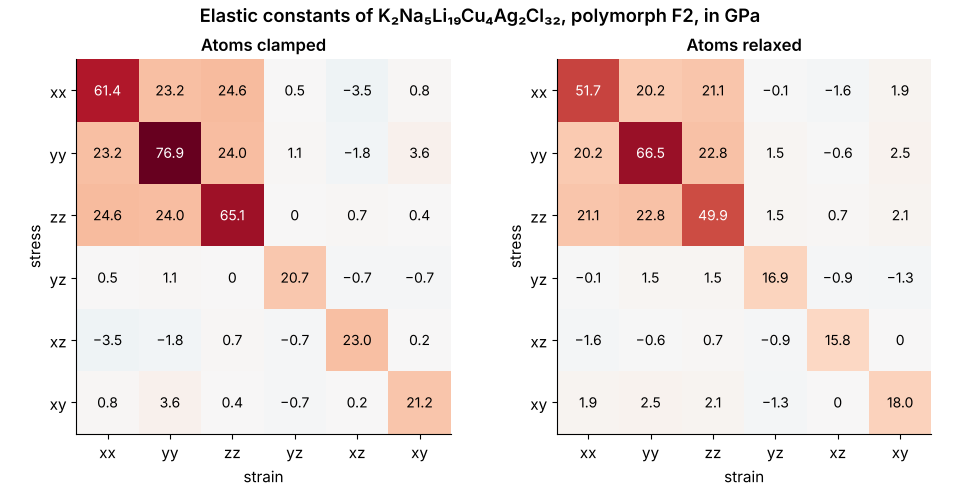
The elastic constants of polymorph F2 in GPa, with the atoms carried along by the strain (left) and after they relax (right). The atoms' own relaxation lowers the six diagonal constants by 14 to 31%.

The error bar of a constant is taken as the root of the summed squares of the fit's scatter, the change with the mesh and the change with the size of the strain, which is √(0.08² + 0.03² + 0.25²) = 0.26 GPa. A constant with an index of 1, 2 or 3 also has the noise in the pressure, which makes √(0.26² + 0.32²) = 0.41 GPa. It covers those alone, as far as the runs here test them. It leaves out the cutoff, the Fourier grids, the limit on forces, the stress left in the unstrained cell, the functional's error and the effect of temperature.

A crystal is mechanically stable if every strain costs energy, which needs all six eigenvalues to be positive in Kelvin's form, where each shear's row and column is multiplied by √2. They are 27.0, 32.1, 33.1, 37.6, 39.4 and 100.2 GPa. It is mechanically stable, since the tensor's least eigenvalue is 27.0 GPa, for a strain in the proportions ε₁ = −0.82, ε₂ = −0.13, ε₃ = 1, ε₄ = −0.87, ε₅ = −1.29, ε₆ = −0.29. This tests uniform strains only. The atoms relax within each strained cell's own size and symmetry, so an unstable vibration need not show.

In 3 of the 15 cells the relaxation stopped above the limit on forces, at up to 11 meV/Å.

### A polycrystal's moduli

The compliance is the tensor's inverse. In 1/TPa it is:

```
   24.67    -4.59    -8.38     1.39     2.81    -0.86
   -4.59    18.74    -6.51    -1.21     0.45    -1.49
   -8.38    -6.51    26.69    -2.06    -2.43    -1.43
    1.39    -1.21    -2.06    60.02     3.73     4.47
    2.81     0.45    -2.43     3.73    64.12     0.06
   -0.86    -1.49    -1.43     4.47     0.06    56.49
```

Voigt's bound gives every grain the same strain. With A = C₁₁ + C₂₂ + C₃₃ = 168.2, B = C₁₂ + C₁₃ + C₂₃ = 64.0 and D = C₄₄ + C₅₅ + C₆₆ = 50.6 GPa, the bulk modulus is (A + 2B)/9 = 32.9 GPa and the shear modulus (A − B + 3D)/15 = 17.1 GPa. Reuss's bound gives every grain the same stress. The same sums of the compliance are A′ = 70.10, B′ = -19.48 and D′ = 180.62 per TPa, so the bulk modulus is 1/(A′ + 2B′) = 32.1 GPa and the shear modulus 15/(4A′ − 4B′ + 3D′) = 16.7 GPa.

Hill's means of the two bounds are K = 32.5 GPa and G = 16.9 GPa. Young's modulus is then 9KG/(3K + G) = 43.1 GPa, and Poisson's ratio (3K − 2G)/(6K + 2G) = 0.279. The universal index of anisotropy comes from the ratios of the bounds, as 5 × 17.062/16.664 + 32.913/32.109 − 6 = 0.14, where an isotropic solid has 0.

Pugh's ratio K/G is 1.93. The larger it is, the more easily the crystal shears for its resistance to compression.

### How it depends on direction

Written with four indices, C_ijkl is the entry of Voigt's matrix, and S_ijkl is that of the compliance above, halved for each of its two pairs of indices that is a shear. Along a unit vector n, Young's modulus is 1/(S_ijkl n_i n_j n_k n_l), and the linear compressibility, by which a pressure shortens that direction, is S_ijkk n_i n_j. The shear modulus and Poisson's ratio also depend on a second direction at right angles, so the table has their ranges. The squares of the three sound speeds are the eigenvalues of C_ijkl n_j n_l over the density. The directions are those of the conventional cell.

| direction | Young's modulus (GPa) | linear compressibility (1/TPa) | shear modulus (GPa) | Poisson's ratio | sound speeds (km/s) |
| --- | --- | --- | --- | --- | --- |
| [1 0 0] | 40.5 | 11.70 | 15.6 to 17.7 | 0.18 to 0.34 | 2.41, 2.58, 4.39 |
| [0 1 0] | 53.6 | 6.96 | 15.3 to 18.9 | 0.25 to 0.38 | 2.40, 2.65, 5.01 |
| [0 0 1] | 41.1 | 10.65 | 14.1 to 18.0 | 0.28 | 2.31, 2.59, 4.48 |
| [1 1 0] | 45.0 | 8.28 | 15.0 to 19.2 | 0.25 to 0.38 | 2.37, 2.68, 4.75 |
| [1 −1 0] | 43.9 | 10.76 | 17.3 to 19.0 | 0.24 to 0.29 | 2.53, 2.66, 4.59 |
| [1 0 1] | 39.8 | 10.93 | 15.0 to 17.2 | 0.22 to 0.35 | 2.38, 2.55, 4.42 |
| [1 0 −1] | 40.7 | 11.15 | 15.9 to 17.7 | 0.21 to 0.33 | 2.44, 2.58, 4.45 |
| [0 1 1] | 45.3 | 8.07 | 16.4 to 18.2 | 0.26 to 0.38 | 2.50, 2.59, 4.78 |
| [0 1 −1] | 37.0 | 11.78 | 15.9 to 17.2 | 0.20 to 0.36 | 2.44, 2.54, 4.32 |
| [1 1 1] | 41.1 | 8.57 | 16.6 to 18.7 | 0.24 to 0.40 | 2.50, 2.64, 4.64 |
| [1 1 −1] | 39.9 | 10.65 | 15.0 to 18.7 | 0.23 to 0.35 | 2.36, 2.64, 4.47 |
| [1 −1 1] | 40.3 | 12.87 | 14.2 to 16.5 | 0.22 to 0.26 | 2.32, 2.48, 4.31 |
| [1 −1 −1] | 48.4 | 9.12 | 16.4 to 17.4 | 0.27 to 0.29 | 2.47, 2.57, 4.77 |

Over all directions, given as Cartesian unit vectors, Young's modulus runs from 35.9 GPa along (-0.22, -0.20, 0.95) to 54.1 GPa along (0.11, 0.99, 0.06), and the linear compressibility runs from 6.79 per TPa along (0.34, 0.93, 0.15) to 12.95 per TPa along (0.74, -0.36, 0.57). The shear modulus runs from 13.6 to 19.4 GPa, and Poisson's ratio from 0.17 to 0.42.

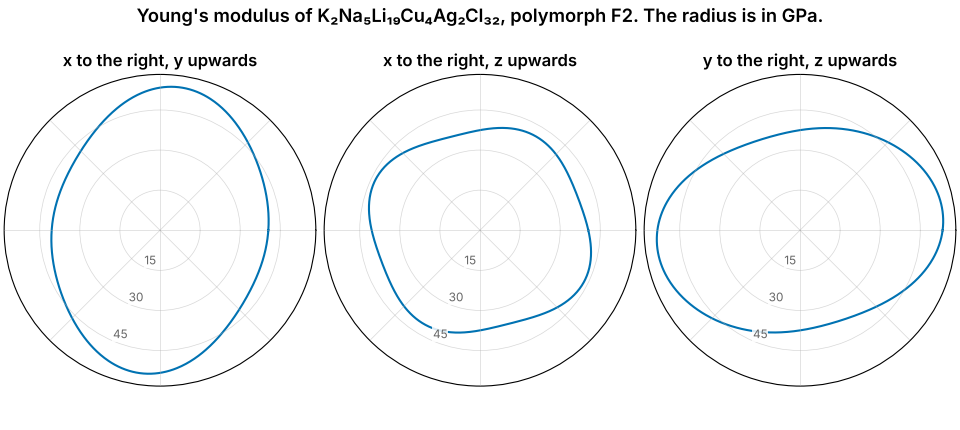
Young's modulus of polymorph F2 along each direction in the three Cartesian planes. An isotropic solid would give three equal circles. Over all directions, in these planes or not, it runs from 35.9 to 54.1 GPa.

### Sound and the Debye temperature

With the standard atomic masses, the cell's 1929.33 u in 1190.26 Å³ make a density ρ of 2.692 g/cm³. In a polycrystal the longitudinal speed is √((K + 4G/3)/ρ) = 4.520 km/s and the transverse √(G/ρ) = 2.503 km/s. With these as v_l and v_t, Debye's mean speed is v = [(2/v_t³ + 1/v_l³)/3]^(−1/3) = 2.788 km/s. Averaging the single crystal's own 1/v³ over directions gives 2.780 km/s instead. With 64 atoms in the cell, Debye's wave number is k_D = (6π² N/V)^(1/3) = 1.4712 per Å, and the Debye temperature is ħ k_D v/k_B = 313 K. It governs the lattice's heat capacity at low temperatures, and ignores the optical branches.

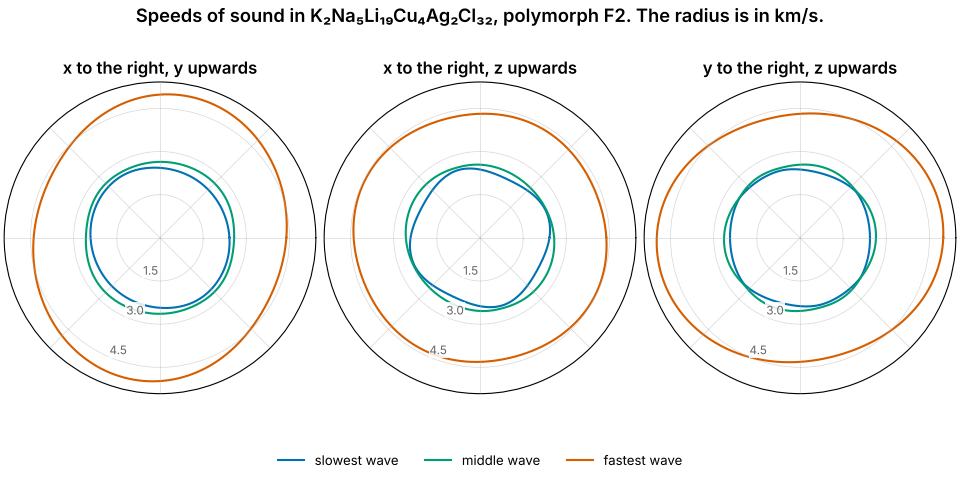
The phase speeds of the three sound waves of polymorph F2 along each direction in the three Cartesian planes. In these planes the slowest falls to 2.25 km/s, and the fastest reaches 5.01 km/s.

For error bars, the working above was repeated on 1,000 tensors. In each, every independent constant was shifted by a Gaussian draw with a standard deviation of 0.26 GPa. The noise in the pressure, 0.32 GPa, was drawn once for all the constants whose indices are both at most 3, and separately for each that has one such index. Half the range that holds the middle 68% of the results gives K = 32.5 ± 0.3 GPa, G = 16.9 ± 0.1 GPa, a Young's modulus of 43.1 ± 0.2 GPa, a Poisson's ratio of 0.279 ± 0.002, a longitudinal speed of 4.52 ± 0.01 km/s, a transverse speed of 2.50 ± 0.01 km/s and a Debye temperature of 313 ± 1 K. These leave out the uncertainty of Hill's mean itself, which the bounds put within ±0.4 GPa for K and ±0.2 GPa for G.

### Films

A film that is held to a substrate has an equal strain e in its plane and no stress on its faces. Its energy per volume is M e², where M is the plane's biaxial modulus, and its strain along the normal is proportional to e. The tensor gives these for the low-index planes:

| plane | biaxial modulus (GPa) | normal strain over e | energy at a misfit of 2% (meV/atom) |
| --- | --- | --- | --- |
| (1 0 0) | 66.6 | -0.79 | 3.1 |
| (0 1 0) | 58.3 | -0.69 | 2.7 |
| (0 0 1) | 59.8 | -0.88 | 2.8 |
| (1 1 0) | 58.8 | -0.72 | 2.7 |
| (1 0 1) | 66.5 | -0.82 | 3.1 |
| (1 0 −1) | 63.9 | -0.78 | 3.0 |
| (1 −1 0) | 62.4 | -0.78 | 2.9 |
| (0 1 1) | 57.0 | -0.66 | 2.6 |
| (0 1 −1) | 58.4 | -0.83 | 2.7 |
| (1 1 1) | 53.3 | -0.81 | 2.5 |
| (1 1 −1) | 58.1 | -0.83 | 2.7 |
| (1 −1 1) | 63.2 | -0.81 | 2.9 |
| (1 −1 −1) | 63.7 | -0.70 | 3.0 |

### How far to trust it

These are the constants of a perfect crystal at 0 K without vibrations. Warming usually softens a crystal, and pores soften a polycrystal much more. No error bar here covers the functional's own error. The cell has no centre of inversion, so a strain may polarise it. These constants are at zero electric field, and the sound speeds leave out the stiffening that such a polarisation would bring.

Further known sources of error: the PAW files or their frozen cores.

## Ideal strength of K2Na5Li19Cu4Ag2Cl32, polymorph F2

The ideal strength is the highest stress that a perfect crystal bears before it gives way. A real one fails at its flaws far sooner, but the ideal strength sets the limit, and shows which bonds go first and whether shear or tension is the easier way to fail.

This polymorph has several orderings, and the values are for one of them: F2-210, 64 atoms in P1, standing for 75% of the weight at 300 K.

The settings and the unstrained structure are those of the elastic constants: VASP with plane waves up to 600 eV and r²SCAN+rVV10, in a cell of 64 atoms with a 2×2×2 k-mesh. There is no spin polarisation or spin–orbit coupling. A load is applied in steps, each to the last one's relaxed cell. One strain is imposed, and the other five and the atoms relax until those stresses match the unstrained cell's, to forces under 10 meV/Å, or 20 after eight points. A relaxation starts from a guess in the open learned potential PET-OMat, where that stays near the start. That guess could break a bond too soon, so where the stress falls by over 3% straight after its highest, the step is done again without it. A load ends once its stress has fallen by about 2% from its highest, or after twelve steps, or at a step that doesn't settle. So only the first peak is found, which may be a slip or a change of structure rather than a fracture. The first pull is across the most widely spaced planes. The shear slides the most widely spaced planes along their shortest repeat, in one sense only. The cell keeps whatever symmetry the load leaves it, so a weaker way of failing that breaks that symmetry, or needs a larger cell, would be missed. The numbers of k-points and of points in the Fourier grids stay as they were, so along a stretch the k-mesh gets finer and the grids coarser.

For each point the listings have VASP's last cycle, its energy in eV and its stress, and then the largest force. The stress is in kbar, in the order xx, yy, zz, xy, yz, zx, and is positive in compression. In the tables it is multiplied by −0.1 and resolved on the load. It is the true stress, and the strain is the engineering one. Normal stresses first have the finite basis's offset taken off, which is 0.129 GPa, with tension positive, times the unstrained volume over the cell's own. The unstrained cell keeps a stress of -0.010 -0.009 -0.006 0.001 0.003 0.001 GPa, with tension positive and in the order xx, yy, zz, yz, xz, xy. Indices are the conventional cell's, and Cartesian directions refer to the frame that has x along a and y in the plane of a and b. The unstrained cell's last point was:

```
DAV:  14    -0.489396465164E+03    0.40018E-09   -0.21254E-09  2264   0.210E-04
   1 F= -.48939647E+03 E0= -.48939647E+03  d E =-.217055E-55
  in kB      -1.19006    -1.19615    -1.22915    -0.00511    -0.01414    -0.02604
```

Gaps are followed on the k-mesh alone, whose points are in the calculated cell's reciprocal vectors, so the true one may be smaller.

The levels, in eV, are:

```
on the mesh  k = 0.0000 0.0000 0.0000  highest filled 3.1125  lowest empty 5.6096
```

The gap is 5.6096 − 3.1125 = 2.4971 eV.

### The pull across (0 0 1)

In Cartesian axes the pull is along (0.00, 0.00, 1.00). Each step adds a strain of 4% to the last cell. Step 3, where the stress falls, started without a guess.

Step 1:

```
point 1
DAV:  15    -0.489216347836E+03   -0.25591E-06   -0.20602E-06  3168   0.804E-03
   1 F= -.48921635E+03 E0= -.48921635E+03  d E =-.999702E-66
  in kB      -0.73009    -0.34849   -11.94144     0.19223     0.02803    -0.31351
  largest force 46.4 meV/Å
point 2
DAV:  13    -0.489222083573E+03    0.15191E-05   -0.36401E-06  3352   0.110E-02
   1 F= -.48922208E+03 E0= -.48922208E+03  d E =-.910952E-56
  in kB      -1.15313    -1.23825   -12.24816    -0.02511    -0.02313     0.03223
  largest force 32.7 meV/Å
point 3
DAV:  11    -0.489222935938E+03    0.24350E-05   -0.42880E-06  3792   0.933E-03
   1 F= -.48922294E+03 E0= -.48922294E+03  d E =-.132104E-51
  in kB      -1.27143    -1.34829   -12.24672    -0.03001    -0.02507     0.03354
  largest force 36.0 meV/Å
point 4
DAV:  10    -0.489223065637E+03   -0.55648E-06   -0.17868E-05  5032   0.175E-02
   1 F= -.48922307E+03 E0= -.48922307E+03  d E =-.104466E-48
  in kB      -1.17740    -1.17704   -12.29693    -0.00834    -0.03743    -0.04508
  largest force 63.3 meV/Å
point 5
DAV:  10    -0.489224074168E+03   -0.89836E-06   -0.15137E-05  4784   0.142E-02
   1 F= -.48922407E+03 E0= -.48922407E+03  d E =-.123091E-45
  in kB      -1.15757    -1.14028   -12.19670    -0.00506    -0.02686    -0.01634
  largest force 55.2 meV/Å
point 6
DAV:   9    -0.489224332801E+03   -0.10618E-05   -0.11596E-05  4184   0.116E-02
   1 F= -.48922433E+03 E0= -.48922433E+03  d E =-.476265E-44
  in kB      -1.14286    -1.09251   -12.21125     0.00707    -0.02283    -0.01310
  largest force 13.7 meV/Å
point 7
DAV:   8    -0.489224032607E+03    0.57065E-06   -0.49974E-06  3664   0.131E-02
   1 F= -.48922403E+03 E0= -.48922403E+03  d E =-.311797E-44
  in kB      -1.17152    -1.16626   -12.26485     0.00929    -0.01726    -0.01862
  largest force 27.1 meV/Å
point 8
DAV:   7    -0.489224571378E+03   -0.70436E-06   -0.31501E-05  5704   0.215E-02
   1 F= -.48922457E+03 E0= -.48922457E+03  d E =-.878674E-43
  in kB      -1.14724    -1.12648   -12.23104     0.00178    -0.01293    -0.02375
  largest force 8.7 meV/Å
```

The last point's cell, positions and forces are:

```
  volume of cell :     1210.85
      direct lattice vectors                 reciprocal lattice vectors
     9.676170153 -0.023398501 -0.029242738     0.103243799 -0.028138533 -0.011525442
     2.690810367  9.882456087 -0.023282032     0.000139018  0.101069416 -0.034870665
     2.598584870  4.357346183 12.639727048     0.000239117  0.000121067  0.079024737

 POSITION                                       TOTAL-FORCE (eV/Angst)
 -----------------------------------------------------------------------------------
      1.33920      1.66222      2.33781         0.000148      0.000380      0.000305
      7.59833      2.59905      1.80854         0.000133      0.001037      0.000213
      4.18809      3.48653      1.10002        -0.003755      0.000485     -0.001379
      6.03234      5.62025      3.31119        -0.001037     -0.003223      0.004165
     10.35902      4.41529      0.36051        -0.001388      0.003232      0.002905
      2.72346      6.46653      2.53564        -0.002684      0.000928     -0.002611
      8.91120      7.46615      1.77443        -0.001283     -0.001407     -0.001564
      5.47879      8.46999      1.06545        -0.000165     -0.000078      0.000089
     11.75852      9.37434      0.30736        -0.001464     -0.001036      0.004777
      8.05128      4.84672     12.21866         0.001991      0.001645     -0.003252
      7.33058      7.61645      9.97534         0.001061      0.002337     -0.002198
      9.43487      9.75365     12.23875        -0.001219      0.001492      0.001760
      4.61305      5.79358     11.37014        -0.001364      0.002083      0.008280
     12.14896     11.67297     10.85209        -0.000537      0.000505     -0.000820
     10.81546      6.69811     10.81685        -0.000671     -0.000050      0.001152
      9.98626      9.50076      8.76584        -0.000128     -0.001176     -0.001513
      8.89441      4.64219      8.85013        -0.000253      0.000118      0.000623
      8.70622     12.67273     10.05532         0.000792      0.000419      0.001381
      2.58992      3.75414      9.25071         0.000038     -0.000031      0.000428
      4.89919      8.60868      4.98915         0.000500      0.000447      0.000573
      6.75149     10.53017      7.51443         0.001126     -0.000208      0.000666
      2.86618      3.63291      4.98906         0.002769     -0.001020      0.000087
      3.91488      8.66073      9.18686         0.000354     -0.000535      0.000133
      5.99311     10.71826     11.56599         0.000544      0.000476     -0.000147
      8.09129     10.15274     10.01129         0.001301     -0.000357     -0.000662
      6.70879     13.29260     11.52417         0.000370      0.000357      0.000410
      4.61638     11.24002      9.34185         0.000650     -0.000302      0.000121
      4.83469      6.01564      1.14616         0.000596     -0.000273      0.000625
     10.76644     12.02381      8.68320        -0.000487      0.000230     -0.000488
      6.75825      5.16328     10.08495        -0.000689      0.000832     -0.001352
      4.63585      3.23785      7.80451        -0.000087     -0.000532      0.000586
     10.10881     12.24717     12.27257        -0.000107      0.000278     -0.000754
     10.73625      3.86727      7.09800         0.000495     -0.000777     -0.000963
      9.40305      7.05778      8.86358         0.000206     -0.000902     -0.000814
      7.73106      5.47986      5.66980        -0.000612     -0.000428     -0.000067
     10.17006      4.20805     10.90141         0.000809     -0.000309     -0.000486
      4.06899      6.05436      4.85130        -0.000589      0.000290      0.000602
     12.56765      9.57830      6.54601         0.000804     -0.001218      0.000800
     10.31928      6.80562      3.81754        -0.000689      0.000545     -0.000105
      3.13923      6.11289      9.36054         0.001721     -0.000468      0.001071
      6.90052      7.89119      3.24302         0.000338     -0.000581     -0.000757
      6.13719     10.95424      4.82398         0.001036     -0.001541     -0.000070
      3.41854      9.04114      2.54581         0.000413     -0.000008      0.000797
      6.02490      8.00947      7.69059         0.001047     -0.000142      0.000797
      9.48611      9.99525      2.00277        -0.000252     -0.000417     -0.001094
      5.64206      3.24852      3.19904        -0.000862     -0.000279     -0.000676
      3.44189      1.00156      1.08245         0.000554     -0.000654     -0.000461
      9.12254      9.40442      6.26230         0.000582     -0.000595     -0.000906
      9.60705      1.95184      0.31060         0.000450     -0.000062     -0.000400
      8.27053      5.01306      1.66349         0.000181     -0.000684      0.000059
      8.76974      7.27765     12.31350         0.000437     -0.000553     -0.000366
      9.24826      2.38720      3.90129        -0.000844     -0.000253     -0.000482
      5.33517      8.13049     11.50833         0.001217      0.000945     -0.000359
     10.93247      6.97435      0.37051         0.000214      0.000651     -0.000579
     11.48929      9.22666     10.77989         0.000253     -0.000104     -0.000383
      2.17193      4.02341      2.35596         0.000529     -0.000414      0.000640
      6.93602      2.53370      5.86167        -0.000820      0.000285     -0.000207
     11.31435      6.78170      6.63189         0.000103     -0.000152      0.000019
      7.55689     10.79483      3.03963         0.000765     -0.000629     -0.000313
      9.06863      4.70170      3.89850        -0.001933     -0.000186     -0.000513
      8.20602      7.69992      5.15149         0.000346     -0.000269     -0.000613
     12.84672     11.60832      7.40929         0.001005     -0.000310     -0.001305
     11.01299      9.58920      4.21975         0.000467      0.001463      0.000885
      5.41297      5.59298      7.36211        -0.002424      0.000704     -0.006292
 -----------------------------------------------------------------------------------
    total drift:                               -0.063705      0.065343      0.021117
```

The levels, in eV, are:

```
on the mesh  k = 0.0000 0.0000 0.0000  highest filled 2.9994  lowest empty 5.3502
```

The gap is 5.3502 − 2.9994 = 2.3508 eV.

Step 2:

```
point 1
DAV:  14    -0.488589530649E+03    0.14765E-05   -0.61099E-06  3464   0.104E-02
   1 F= -.48858953E+03 E0= -.48858953E+03  d E =-.116851E-38
  in kB      -8.46232   -10.33642   -31.09791    -0.75081    -0.40281     0.62584
  largest force 206.0 meV/Å
point 2
DAV:  12    -0.488727150387E+03   -0.49039E-06   -0.69918E-06  3784   0.184E-02
   1 F= -.48872715E+03 E0= -.48872715E+03  d E =-.501557E-30
  in kB      -2.04420    -2.46781   -24.41155    -0.26149    -0.19005     0.20413
  largest force 79.8 meV/Å
point 3
DAV:  14    -0.488760770509E+03   -0.16985E-05   -0.27007E-05  5184   0.140E-02
   1 F= -.48876077E+03 E0= -.48876077E+03  d E =-.949367E-31
  in kB      -0.63515    -1.24047   -21.64451    -0.21989    -0.13438     0.15154
  largest force 57.8 meV/Å
point 4
DAV:  13    -0.488777995058E+03   -0.14061E-05   -0.17322E-05  5032   0.247E-02
   1 F= -.48877800E+03 E0= -.48877800E+03  d E =-.464272E-32
  in kB      -0.32025    -0.86558   -19.45419    -0.16929    -0.10079     0.08572
  largest force 57.2 meV/Å
point 5
DAV:  13    -0.488777992777E+03   -0.68088E-07   -0.28714E-05  5152   0.157E-02
   1 F= -.48877799E+03 E0= -.48877799E+03  d E =-.212855E-43
  in kB      -0.26409    -0.82135   -19.39914    -0.17378    -0.10270     0.08495
  largest force 55.6 meV/Å
point 6
DAV:  12    -0.488787012105E+03    0.19269E-05   -0.79794E-06  3480   0.132E-02
   1 F= -.48878701E+03 E0= -.48878701E+03  d E =-.484586E-34
  in kB      -1.05852    -1.05992   -18.65995     0.06106    -0.03678    -0.03285
  largest force 32.8 meV/Å
point 7
DAV:  12    -0.488787367764E+03    0.14743E-05   -0.18303E-06  3216   0.969E-03
   1 F= -.48878737E+03 E0= -.48878737E+03  d E =-.203661E-31
  in kB      -1.40966    -1.28096   -18.85720     0.06242    -0.00755    -0.10929
  largest force 42.5 meV/Å
point 8
DAV:  11    -0.488788924778E+03    0.73815E-06   -0.29351E-06  3336   0.785E-03
   1 F= -.48878892E+03 E0= -.48878892E+03  d E =-.514927E-28
  in kB      -1.15277    -1.13138   -18.96705     0.00594     0.02668    -0.06037
  largest force 53.6 meV/Å
point 9
DAV:  11    -0.488788226122E+03    0.43778E-06   -0.18695E-05  5176   0.141E-02
   1 F= -.48878823E+03 E0= -.48878823E+03  d E =-.394896E-27
  in kB      -1.03585    -1.10857   -18.86864    -0.05629    -0.02160    -0.00784
  largest force 53.3 meV/Å
point 10
DAV:  11    -0.488789688031E+03    0.22198E-05   -0.12098E-05  4376   0.136E-02
   1 F= -.48878969E+03 E0= -.48878969E+03  d E =-.461471E-25
  in kB      -1.17978    -1.15531   -18.96264     0.00510     0.00971    -0.00552
  largest force 22.4 meV/Å
point 11
DAV:   8    -0.488789819391E+03   -0.25046E-05   -0.24824E-05  5560   0.233E-02
   1 F= -.48878982E+03 E0= -.48878982E+03  d E =-.367893E-24
  in kB      -1.01994    -1.03413   -18.84066    -0.02081    -0.03285    -0.00045
  largest force 20.9 meV/Å
point 12
DAV:   8    -0.488789796309E+03   -0.31748E-05   -0.13524E-05  4752   0.190E-02
   1 F= -.48878980E+03 E0= -.48878980E+03  d E =-.493131E-23
  in kB      -1.17711    -1.19687   -18.85555     0.01594    -0.01278    -0.05952
  largest force 19.0 meV/Å
```

The last point's cell, positions and forces are:

```
  volume of cell :     1233.51
      direct lattice vectors                 reciprocal lattice vectors
     9.620768517 -0.064323246 -0.008409979     0.103743733 -0.028136717 -0.011381509
     2.633080954  9.724753476 -0.040152074     0.000656293  0.102515174 -0.033301827
     2.595030939  4.252377962 13.141512024     0.000068397  0.000295215  0.075985712

 POSITION                                       TOTAL-FORCE (eV/Angst)
 -----------------------------------------------------------------------------------
      1.31498      1.61704      2.32382        -0.000009      0.000991     -0.001431
      7.51788      2.51348      1.76670        -0.009189     -0.001401     -0.000250
      4.21152      3.39189      1.16779        -0.002034     -0.000080      0.001026
      5.86031      5.51401      3.48788         0.000884     -0.000616     -0.014435
     10.32132      4.28055      0.37753        -0.001657      0.000483      0.002162
      2.63154      6.41370      2.48495         0.006084     -0.002959      0.000289
      8.84664      7.33708      1.82669        -0.003344     -0.004441      0.004949
      5.42651      8.32168      1.04897         0.000190      0.006335      0.007925
     11.64457      9.18557      0.28728         0.011416     -0.003177      0.003142
      7.97605      4.71456     12.70896         0.004288     -0.003528     -0.004883
      7.23501      7.45621     10.32731         0.006986     -0.015765      0.007956
      9.39982      9.53896     12.78642         0.000244      0.002881     -0.003588
      4.56650      5.64087     11.70735        -0.002936     -0.004815     -0.004258
     12.06146     11.42516     11.31880         0.000720      0.002475     -0.002600
     10.76236      6.51265     11.26508        -0.000439      0.001490     -0.000725
      9.93775      9.30815      9.30091        -0.003115      0.000978     -0.001269
      8.84306      4.49022      9.34816         0.005974      0.004369     -0.000677
      8.58656     12.42521     10.43469        -0.001026     -0.003011     -0.000397
      2.59876      3.65734      9.49344         0.002452      0.000687     -0.001341
      4.83073      8.48771      5.07899        -0.001967      0.000048      0.002368
      6.68754     10.31019      7.80187        -0.001946     -0.000221      0.002232
      2.34850      3.51348      5.04151        -0.000616      0.000566     -0.003307
      3.88596      8.47231      9.58132         0.002271      0.002526      0.002045
      5.95081     10.49261     12.03708        -0.000513     -0.000158     -0.000811
      8.01051      9.94230     10.45166         0.001189      0.000324      0.000427
      6.67303     13.04300     12.05221        -0.000426      0.000472     -0.000198
      4.57648     11.03671      9.75198        -0.000103      0.000026      0.000544
      4.79270      5.90679      1.18908        -0.000503      0.000755     -0.000255
     10.68110     11.73757      9.06524         0.000102     -0.000012      0.000251
      6.73896      5.02042     10.58576         0.000010     -0.000270      0.000714
      4.70661      3.15334      8.25967         0.000144      0.000171     -0.001050
     10.05636     11.97679     12.79485         0.000553     -0.000306      0.000415
     10.66108      3.73880      7.49087        -0.000248     -0.000393      0.000932
      9.36262      6.90164      9.29006        -0.000304     -0.000144      0.000682
      7.68629      5.42280      5.79704        -0.004963     -0.005036      0.002209
     10.11178      4.07250     11.39366        -0.000691     -0.000133      0.000280
      3.98434      5.85574      5.09685        -0.001790      0.000914      0.000505
     12.55544      9.35158      6.79953         0.000006      0.000541     -0.000566
     10.28207      6.67398      3.95169         0.002101      0.001775     -0.001519
      3.08754      5.96523      9.76484        -0.000520      0.000362      0.000531
      6.82317      7.73813      3.33496         0.001362      0.001908      0.001798
      6.18094     10.82671      5.07263        -0.000510      0.001714      0.001367
      3.37856      8.89143      2.64204        -0.000182      0.001547     -0.000413
      6.00080      7.78464      8.12214        -0.000555      0.000904     -0.002291
      9.43873      9.79756      2.10624         0.000723      0.000679      0.000631
      5.70843      3.16661      3.27458         0.000300      0.000894      0.000252
      3.48354      0.95750      1.21755         0.000841      0.000666      0.000604
      9.08637      9.19077      6.52674        -0.002260     -0.001769     -0.002599
      9.53864      1.86927      0.35285        -0.001180      0.001071      0.000302
      8.27903      4.89258      1.72610        -0.000865      0.000704     -0.000845
      8.74079      7.10797     12.82883        -0.000236      0.000769     -0.000528
      9.31896      2.31916      4.13720        -0.001542      0.002386      0.000202
      5.28087      7.93314     11.97044        -0.000318     -0.000096      0.000121
     10.86331      6.83441      0.39673         0.000042      0.000404     -0.000164
     11.43179      9.01193     11.27641         0.000329      0.000313      0.000346
      2.17587      3.96106      2.35660        -0.001589      0.000706      0.000051
      6.87627      2.47991      6.09071         0.000471      0.000774      0.000256
     11.11859      6.64804      6.89042        -0.001557      0.000375     -0.000756
      7.48218     10.60609      3.19261        -0.000396     -0.000485      0.000065
      8.85054      4.59359      3.98321         0.001259      0.001020      0.001123
      8.22875      7.69496      5.12457         0.001585      0.005336      0.005885
     12.73918     11.30673      7.82278         0.000731      0.001364      0.001221
     10.90874      9.42209      4.39377        -0.005850     -0.003712     -0.003378
      5.31517      5.46377      7.45119         0.002121     -0.000178     -0.001272
 -----------------------------------------------------------------------------------
    total drift:                                0.062977     -0.052222     -0.053855
```

The levels, in eV, are:

```
on the mesh  k = 0.0000 0.0000 0.0000  highest filled 2.9076  lowest empty 5.0826
```

The gap is 5.0826 − 2.9076 = 2.1750 eV.

Step 3:

```
point 1
DAV:  15    -0.487977895574E+03   -0.16280E-06   -0.22931E-06  3144   0.824E-03
   1 F= -.48797790E+03 E0= -.48797790E+03  d E =-.158679E-16
  in kB      -7.95042   -10.29006   -35.45380    -0.92999    -0.70528     0.77532
  largest force 260.5 meV/Å
point 2
DAV:  11    -0.488144329656E+03    0.64063E-06   -0.13422E-05  4160   0.222E-02
   1 F= -.48814433E+03 E0= -.48814433E+03  d E =-.594800E-28
  in kB      -2.01482    -2.96606   -27.69436    -0.36399    -0.27313     0.89858
  largest force 58.5 meV/Å
point 3
DAV:  14    -0.488187674987E+03    0.84167E-06   -0.58822E-06  3296   0.103E-02
   1 F= -.48818767E+03 E0= -.48818767E+03  d E =-.177451E-14
  in kB       0.10251    -1.05084   -22.10847    -0.30574    -0.18083     0.81109
  largest force 70.4 meV/Å
point 4
DAV:  15    -0.488205911098E+03    0.23451E-05   -0.33315E-06  3072   0.109E-02
   1 F= -.48820591E+03 E0= -.48820591E+03  d E =-.123840E-20
  in kB       0.59523     0.92236   -19.43157     0.27563     0.32744    -0.75540
  largest force 83.4 meV/Å
point 5
DAV:  12    -0.488236481083E+03   -0.39603E-06   -0.19940E-05  4760   0.205E-02
   1 F= -.48823648E+03 E0= -.48823648E+03  d E =-.208749E-25
  in kB      -1.00909    -0.65909   -19.11554     0.34565     0.01486    -0.46188
  largest force 114.4 meV/Å
point 6
DAV:  14    -0.488245318277E+03    0.57815E-06   -0.40950E-06  3272   0.112E-02
   1 F= -.48824532E+03 E0= -.48824532E+03  d E =-.728973E-34
  in kB      -2.10217    -1.79270   -19.66520     0.31860    -0.18696     0.10242
  largest force 109.2 meV/Å
point 7
DAV:  14    -0.488249053382E+03    0.22556E-05   -0.82578E-06  3776   0.182E-02
   1 F= -.48824905E+03 E0= -.48824905E+03  d E =-.233204E-46
  in kB      -2.44448    -2.90411   -19.96392     0.04357    -0.44760     0.62866
  largest force 116.8 meV/Å
point 8
DAV:  14    -0.488271091704E+03    0.42304E-06   -0.23508E-05  4808   0.251E-02
   1 F= -.48827109E+03 E0= -.48827109E+03  d E =-.396088E-68
  in kB      -0.38943    -0.82330   -18.00322    -0.29756    -0.12262    -0.70296
  largest force 127.4 meV/Å
point 9
DAV:  14    -0.488285135201E+03    0.49153E-06   -0.13742E-05  4272   0.189E-02
   1 F= -.48828514E+03 E0= -.48828514E+03  d E =-.792605E-39
  in kB      -0.17217    -0.00156   -17.31218    -0.02693     0.16014    -0.30108
  largest force 226.9 meV/Å
point 10
DAV:  13    -0.488285130920E+03   -0.25240E-05   -0.29239E-05  5280   0.177E-02
   1 F= -.48828513E+03 E0= -.48828513E+03  d E =-.117578E-66
  in kB      -0.24363    -0.07190   -17.38087    -0.02921     0.15800    -0.30633
  largest force 225.9 meV/Å
point 11
DAV:  13    -0.488330245785E+03    0.18047E-05   -0.12807E-05  4640   0.141E-02
   1 F= -.48833025E+03 E0= -.48833025E+03  d E =-.113973E-80
  in kB      -0.93323    -0.87969   -18.41450    -0.02498    -0.13046     0.03970
  largest force 49.5 meV/Å
point 12
DAV:  13    -0.488344817817E+03    0.31071E-05   -0.94396E-06  3688   0.185E-02
   1 F= -.48834482E+03 E0= -.48834482E+03  d E =-.316961E-79
  in kB      -1.06189    -1.17031   -18.23699    -0.07170    -0.20688     0.20664
  largest force 69.0 meV/Å
point 13
DAV:  13    -0.488361878688E+03    0.28808E-05   -0.12716E-05  3960   0.156E-02
   1 F= -.48836188E+03 E0= -.48836188E+03  d E =-.823749E-75
  in kB      -1.31829    -1.47908   -17.95475    -0.15984    -0.19961     0.10565
  largest force 61.8 meV/Å
point 14
DAV:  14    -0.488376009610E+03    0.61937E-06   -0.19964E-05  4568   0.256E-02
   1 F= -.48837601E+03 E0= -.48837601E+03  d E =-.145958E-64
  in kB      -1.02786    -1.41351   -16.47488    -0.22806    -0.16314     0.30342
  largest force 43.9 meV/Å
point 15
DAV:  14    -0.488385577147E+03    0.64840E-06   -0.30981E-05  6208   0.268E-02
   1 F= -.48838558E+03 E0= -.48838558E+03  d E =-.975387E-61
  in kB      -1.15512    -1.36171   -15.17201    -0.04173     0.15651    -0.02360
  largest force 67.6 meV/Å
point 16
DAV:  12    -0.488391423380E+03    0.10326E-06   -0.11357E-05  3760   0.150E-02
   1 F= -.48839142E+03 E0= -.48839142E+03  d E =-.533219E-68
  in kB      -0.91925    -0.87212   -14.52402     0.00431     0.11892    -0.09406
  largest force 37.9 meV/Å
point 17
DAV:  14    -0.488392462731E+03   -0.15388E-05   -0.54508E-06  2992   0.105E-02
   1 F= -.48839246E+03 E0= -.48839246E+03  d E =-.347604E-64
  in kB      -1.08721    -0.91070   -14.52549     0.12340     0.10524    -0.10482
  largest force 49.5 meV/Å
point 18
DAV:  12    -0.488392489674E+03   -0.41691E-08   -0.54018E-06  3456   0.107E-02
   1 F= -.48839249E+03 E0= -.48839249E+03  d E =-.669116E-62
  in kB      -1.14844    -0.86854   -14.76121    -0.17854    -0.17672    -0.18493
  largest force 86.2 meV/Å
point 19
DAV:  14    -0.488392460337E+03   -0.16228E-05   -0.15583E-05  4832   0.123E-02
   1 F= -.48839246E+03 E0= -.48839246E+03  d E =-.504093E-15
  in kB      -1.08522    -0.90857   -14.51902     0.12279     0.10677    -0.10422
  largest force 49.1 meV/Å
point 20
DAV:  13    -0.488396178530E+03   -0.24905E-05   -0.77455E-06  3872   0.196E-02
   1 F= -.48839618E+03 E0= -.48839618E+03  d E =-.299697E-73
  in kB      -1.06099    -1.07256   -14.77720    -0.00512    -0.00484    -0.06140
  largest force 29.8 meV/Å
```

The last point's cell, positions and forces are:

```
  volume of cell :     1267.82
      direct lattice vectors                 reciprocal lattice vectors
     9.612194259 -0.094010241  0.279025249     0.104171959 -0.028181074 -0.014229600
     2.599197523  9.618362823 -0.020541078     0.001924212  0.103380634 -0.031456149
     2.988917137  4.119725866 13.722314856    -0.002115320  0.000727777  0.073116255

 POSITION                                       TOTAL-FORCE (eV/Angst)
 -----------------------------------------------------------------------------------
      1.27776      1.60620      2.33685        -0.001769      0.001299     -0.009361
      7.41264      2.50169      1.87920        -0.015492      0.001270      0.017416
      4.26446      3.39746      1.41821        -0.003875      0.006385      0.001271
      6.03012      5.28988      4.42152         0.009466     -0.006066     -0.004811
     10.32875      4.17157      0.63327         0.001861      0.003774      0.021221
      2.55963      6.35836      2.36055        -0.007439      0.008169     -0.001159
      8.77592      7.13325      2.05614         0.009645      0.017622     -0.021952
      5.35418      8.20698      1.17171         0.007321     -0.005518     -0.012143
     11.58855      9.04908      0.46813         0.008080      0.003504     -0.000060
      8.32412      4.54908     13.49308        -0.003186      0.004299     -0.012969
      7.62547      7.28432     10.94601        -0.001913      0.006771     -0.008195
      9.68864      9.36028     13.52743         0.016149     -0.007212     -0.005458
      4.90832      5.47786     12.24355         0.017573     -0.005231      0.015863
     12.39087     11.20484     12.20309         0.010115      0.003523      0.019165
     11.17469      6.31859     12.04454         0.002358      0.000297     -0.002415
     10.50743      9.08631     10.19203        -0.011452      0.002409     -0.009461
      9.22909      4.35352     10.26036        -0.009108      0.006405      0.014579
      8.87310     12.19478     11.01197         0.008379      0.002287      0.003116
      3.02205      3.52465      9.66290         0.022621     -0.017161     -0.001981
      4.44819      8.43959      5.23238        -0.003368     -0.006285     -0.000258
      6.90976     10.11411      8.11048        -0.006054      0.002906      0.009397
      2.57760      3.43889      5.11057         0.002014     -0.000899      0.003449
      4.28526      8.24819     10.07985         0.005144     -0.004879     -0.001139
      6.34937     10.27153     12.60594        -0.002043     -0.001248     -0.002673
      8.46156      9.71849     11.12688        -0.003472     -0.000494     -0.001285
      7.09543     12.80148     12.75183        -0.003318      0.000769      0.000694
      5.04653     10.85701     10.23179        -0.002344      0.000678      0.003846
      4.72478      5.83505      1.23745        -0.002527     -0.000165      0.000297
     11.13197     11.54042      9.98961        -0.003192      0.002292     -0.002726
      7.14241      4.85918     11.31515        -0.002886     -0.000365      0.001462
      5.21317      2.98789      8.71803         0.000576     -0.000209     -0.002102
     10.43386     11.71493     13.63866        -0.003739     -0.001349      0.001949
     11.00092      3.48793      8.01672        -0.004609     -0.003900     -0.000812
      9.83181      6.71625      9.99236        -0.003623     -0.000025      0.000742
      7.75135      5.20473      6.09086         0.002589     -0.000018     -0.002014
     10.50571      3.93167     12.21515        -0.003546      0.001206     -0.000831
      3.99104      5.76485      5.67041        -0.000652      0.001116     -0.000777
     12.64959      8.96641      7.89526        -0.001406      0.000406      0.002492
     10.27748      6.61980      4.14243        -0.002123     -0.004971      0.005385
      3.51306      5.71924     10.29771        -0.000530     -0.000313      0.002461
      6.69456      7.50908      3.60666         0.000561      0.003070      0.004455
      6.10882     10.55514      5.39123         0.002787     -0.005494      0.001220
      3.28929      8.78155      2.73428        -0.002046     -0.001653     -0.002272
      6.49532      7.56767      8.75741        -0.002257      0.000633      0.001138
      9.31119      9.67822      2.11496        -0.002835     -0.001810      0.001375
      5.65703      3.10594      3.55011        -0.003835      0.002053      0.000827
      3.48475      0.92709      1.48955        -0.001588      0.000548     -0.000233
      9.23909      9.19681      6.67971        -0.006651     -0.000607     -0.004337
      9.52395      1.79995      0.63897        -0.000551      0.001113     -0.002197
      8.28040      4.74585      1.98478        -0.000643      0.000590     -0.001529
      9.09823      6.94144     13.57023         0.000132      0.001116      0.000882
      9.39769      2.20657      4.49604        -0.003157      0.000496     -0.002341
      5.63139      7.73860     12.54789        -0.002588     -0.001185      0.000315
     10.82615      6.71566      0.61683        -0.001935     -0.000292      0.001046
     11.86083      8.76911     12.12729        -0.004746      0.000302     -0.000451
      2.15712      3.92995      2.44140        -0.001626      0.000306     -0.001509
      7.80315      2.39678      7.05237         0.000700     -0.000041      0.001466
     10.70793      6.47527      7.14248        -0.003843      0.001411      0.000503
      7.47871     10.47319      3.49787        -0.001472     -0.000979     -0.004728
      8.93885      4.54286      4.21992        -0.000775     -0.005183      0.000604
      8.04178      8.47027      5.02242        -0.003976      0.003599      0.000506
     13.18113     10.98489      8.66149        -0.002278     -0.000307     -0.002285
     10.61024      9.45954      4.36856        -0.000225     -0.010127      0.000979
      5.41559      5.44091      7.91505         0.022622      0.001360     -0.013656
 -----------------------------------------------------------------------------------
    total drift:                                0.092607     -0.027073     -0.030101
```

The levels, in eV, are:

```
on the mesh  k = 0.0000 0.5000 0.5000  highest filled 2.5449  lowest empty 4.9734
on the mesh  k = 0.0000 0.0000 0.0000  highest filled 2.5290  lowest empty 4.6661
```

The gap is 4.6661 − 2.5449 = 2.1212 eV.

The table follows the longest of each kind of bond that the unstrained crystal has, which are the contacts within 1.2 times an atom's nearest distance and under 1 Å longer than the sum of the covalent radii, or else under 1.1 times that sum, counting only a cation's distances to anions. Together, the steps are:

| strain (%) | stress (GPa) | energy (meV/atom) | volume (Å³/atom) | space group | gap on the mesh (eV) | longest Ag–Cl (Å) | longest Cu–Cl (Å) | longest K–Cl (Å) | longest Li–Cl (Å) | longest Na–Cl (Å) |
| --- | --- | --- | --- | --- | --- | --- | --- | --- | --- | --- |
| 0.00 | -0.006 | 0.00 | 18.598 | P1 | 2.497 | 2.967 | 2.605 | 3.068 | 2.967 | 3.003 |
| 4.00 | 1.097 | 2.69 | 18.920 | P1 | 2.351 | 3.071 | 3.362 | 3.165 | 3.488 | 3.349 |
| 8.16 | 1.761 | 9.48 | 19.274 | P1 | 2.175 | 3.471 | 3.736 | 3.361 | 3.849 | 4.006 |
| 12.51 | 1.357 | 15.63 | 19.810 | P1 | 2.121 | 4.104 | 4.142 | 4.285 | 4.505 | 4.490 |

In the relaxed steps the other five stresses stay within 0.005 GPa of the unstrained cell's. The first step's rise in stress over its strain is 27.6 GPa, where the elastic tensor, calculated separately, gives 37.5 for a very small one. The work of a step is the mean of stress times volume at its two ends, times its logarithmic strain, summed over the components. Up to step 2 that comes to 9.3 meV per atom, against a rise in energy of 9.5.

The highest stress is 1.76 GPa, at step 2, so the peak lies at a strain between 4.0 and 12.5%. If the curve bends downwards, no step rises by more than the one before it, so the peak is at most 2 × 1.761 − 1.097 = 2.43 GPa. The strength is then 1.76 to 2.43 GPa. At step 3 the bond that has stretched most in proportion, which need not be the longest, is Cu–Cl, from 2.60 Å at rest to 4.14. By the last relaxed step a new bond has formed, Li–Cl, from 3.04 Å at rest to 2.40, so the structure is rearranging and not only stretching. A contact that was no bond at rest counts as a new one once it comes from beyond 1.25 to within 1.15 times its atom's nearest distance at rest, or from beyond 1.5 to within 1.2, if it is then under 1 Å longer than the sum of the covalent radii.

### The shear on (0 0 −1) along [1 0 0]

In Cartesian axes the plane's normal is (0.00, 0.00, -1.00), and the side that it faces slides along (1.00, 0.00, 0.00). Each step adds a strain of 5.3% to the last cell.

Step 1:

```
point 1
DAV:  14    -0.489232272587E+03   -0.12459E-05   -0.81625E-06  3896   0.102E-02
   1 F= -.48923227E+03 E0= -.48923227E+03  d E =-.121368E-14
  in kB      -1.35433    -1.09090    -0.89698     0.02471    -0.19150     7.41545
  largest force 54.8 meV/Å
point 2
DAV:  11    -0.489238379301E+03   -0.18141E-05   -0.19108E-05  4888   0.146E-02
   1 F= -.48923838E+03 E0= -.48923838E+03  d E =-.848468E-11
  in kB      -1.18705    -1.31864    -1.46814    -0.04810    -0.00719     7.59419
  largest force 45.7 meV/Å
point 3
DAV:  13    -0.489239001213E+03   -0.13435E-05   -0.57921E-06  3208   0.103E-02
   1 F= -.48923900E+03 E0= -.48923900E+03  d E =-.597642E-72
  in kB      -1.05004    -1.14204    -1.14199    -0.00528     0.00401     7.63560
  largest force 36.1 meV/Å
point 4
DAV:  11    -0.489239495238E+03   -0.19688E-05   -0.14865E-05  4632   0.124E-02
   1 F= -.48923950E+03 E0= -.48923950E+03  d E =-.414806E-66
  in kB      -1.18239    -1.15068    -1.13823     0.00872    -0.01583     7.64484
  largest force 26.2 meV/Å
point 5
DAV:  11    -0.489240206800E+03   -0.85215E-06   -0.66141E-06  3400   0.101E-02
   1 F= -.48924021E+03 E0= -.48924021E+03  d E =-.218919E-64
  in kB      -1.20168    -1.15561    -1.17881    -0.00051    -0.00448     7.60898
  largest force 24.5 meV/Å
point 6
DAV:  10    -0.489240175563E+03    0.20019E-05   -0.52506E-06  3792   0.124E-02
   1 F= -.48924018E+03 E0= -.48924018E+03  d E =-.139772E-64
  in kB      -1.15246    -1.18369    -1.22434    -0.01548    -0.00375     7.62982
  largest force 26.8 meV/Å
point 7
DAV:   9    -0.489240663539E+03    0.75830E-07   -0.15204E-05  4624   0.235E-02
   1 F= -.48924066E+03 E0= -.48924066E+03  d E =-.153215E-63
  in kB      -1.18882    -1.18231    -1.21149    -0.00043    -0.01439     7.61070
  largest force 59.4 meV/Å
point 8
DAV:  14    -0.489240659355E+03   -0.15095E-05   -0.21807E-06  3272   0.737E-03
   1 F= -.48924066E+03 E0= -.48924066E+03  d E =-.269781E-12
  in kB      -1.17511    -1.14844    -1.18874     0.00171    -0.01400     7.61186
  largest force 11.8 meV/Å
point 9
DAV:  11    -0.489239652421E+03   -0.22754E-06   -0.51059E-06  3440   0.948E-03
   1 F= -.48923965E+03 E0= -.48923965E+03  d E =-.843849E-79
  in kB      -1.13864    -1.20385    -1.22343    -0.00788     0.00270     7.65687
  largest force 29.5 meV/Å
point 10
DAV:  10    -0.489240908144E+03    0.14006E-05   -0.65335E-06  3800   0.173E-02
   1 F= -.48924091E+03 E0= -.48924091E+03  d E =-.221709E-74
  in kB      -1.18906    -1.20105    -1.23274    -0.00004    -0.01722     7.61992
  largest force 22.1 meV/Å
point 11
DAV:   8    -0.489240969401E+03   -0.15547E-05   -0.26333E-05  4856   0.322E-02
   1 F= -.48924097E+03 E0= -.48924097E+03  d E =-.214242E-71
  in kB      -1.18772    -1.18505    -1.23521     0.00640    -0.00992     7.63444
  largest force 29.8 meV/Å
point 12
DAV:   9    -0.489240689873E+03   -0.49650E-06   -0.22255E-05  5368   0.151E-02
   1 F= -.48924069E+03 E0= -.48924069E+03  d E =-.662075E-69
  in kB      -1.21409    -1.21394    -1.27782     0.00035    -0.00888     7.65116
  largest force 19.8 meV/Å
```

The last point's cell, positions and forces are:

```
  volume of cell :     1194.52
      direct lattice vectors                 reciprocal lattice vectors
     9.754782725 -0.010978575 -0.000609743     0.102481861 -0.028017572 -0.006761202
     2.725553684  9.971198534 -0.007240789     0.000110555  0.100232463 -0.036030384
     2.015366640  4.409828404 12.273828889     0.000005156  0.000057739  0.081452577

 POSITION                                       TOTAL-FORCE (eV/Angst)
 -----------------------------------------------------------------------------------
      1.34094      1.67188      2.42885         0.001355     -0.000063     -0.001602
      7.63058      2.65978      1.80753         0.000549      0.000400     -0.002400
      4.17064      3.55240      1.05432        -0.002208     -0.002336      0.006392
      5.95651      5.68499      3.32642         0.003174     -0.000963      0.009778
     10.39161      4.45811      0.40855         0.002896     -0.006292     -0.017067
      2.63962      6.49255      2.49078        -0.012478     -0.005057     -0.003896
      8.89002      7.52010      1.77938        -0.003123     -0.001462      0.003463
      5.51428      8.53295      1.07532         0.000430      0.002078      0.000530
     11.92980      9.45874      0.28458         0.002277     -0.000623      0.001071
      7.57301      4.89600     11.89805        -0.007587      0.008833      0.016033
      6.93221      7.67800      9.74217         0.008542      0.002210     -0.006306
      8.91825      9.86414     11.90655         0.000931     -0.004517     -0.006153
      4.12693      5.85759     11.11379        -0.001182     -0.003548      0.000569
     11.73036     11.79691     10.56896        -0.000287      0.003157      0.005302
     10.40757      6.76707     10.53541        -0.001689     -0.008678     -0.011990
      9.57317      9.56787      8.52198        -0.000993      0.000196      0.004370
      8.50846      4.72184      8.52170         0.007469      0.007490      0.011258
      8.32348     12.79374      9.77392        -0.002581      0.002474     -0.002273
      2.17447      3.79369      8.96583        -0.001949     -0.005871      0.007062
      4.69252      8.69445      4.84644         0.000575      0.002040     -0.003444
      6.40774     10.64911      7.27784         0.000813      0.000933     -0.000172
      2.73900      3.70578      4.97345         0.000219      0.000193     -0.000495
      3.49785      8.76562      8.89790         0.000519      0.001879     -0.000590
      5.49412     10.82014     11.23419         0.000089      0.000992     -0.000364
      7.68287     10.27165      9.73921         0.000999      0.000022      0.001648
      6.23346     13.40571     11.15150         0.000194      0.000998     -0.000101
      4.21998     11.34960      9.02143         0.000654      0.001043     -0.000010
      4.85095      6.07071      1.15145         0.001268     -0.000040     -0.001928
     10.45279     12.15270      8.45387         0.001184     -0.000019      0.000086
      6.33114      5.20991      9.74693         0.001251     -0.000109      0.000074
      4.25798      3.26345      7.47231         0.001377     -0.000894     -0.000348
      9.62284     12.38220     11.93796         0.001579     -0.000519     -0.000754
     10.44555      3.95823      6.88929         0.001081      0.000334     -0.000256
      9.01783      7.12258      8.59093         0.001002      0.000836      0.001123
      7.49938      5.50030      5.57122        -0.001497      0.000358      0.001850
      9.73008      4.26637     10.60084        -0.000421     -0.000167      0.000068
      3.88042      6.14424      4.73927        -0.000774     -0.000092     -0.001324
     12.32859      9.71517      6.32624        -0.000128     -0.000361     -0.001067
     10.23462      6.84973      3.74721        -0.000467     -0.002422     -0.001116
      2.74192      6.17491      9.09258        -0.001872      0.002139      0.002015
      6.81649      7.97950      3.20815         0.000364     -0.000278     -0.000332
      5.83426     11.09114      4.58000         0.000812     -0.000187     -0.000565
      3.35760      9.12053      2.45222        -0.001203      0.001306     -0.001195
      5.68139      8.12878      7.44815         0.001708     -0.000455      0.000401
      9.42877     10.11582      2.03022         0.001578     -0.000159     -0.000867
      5.54514      3.29697      3.11158         0.001244      0.000422     -0.001686
      3.41106      1.00982      0.98852         0.001677     -0.000430     -0.001765
      8.83781      9.53617      6.12130        -0.000618     -0.000360      0.000280
      9.69548      1.97769      0.34967        -0.000101      0.001212     -0.001092
      8.26757      5.06921      1.62671         0.002370      0.000327     -0.001319
      8.25695      7.35165     11.95641         0.001455     -0.000311     -0.000147
      9.16199      2.47109      3.84791         0.000508     -0.000469     -0.000254
      4.86863      8.21800     11.16834         0.001370      0.000590     -0.000230
     11.02723      7.03836      0.38623         0.000423      0.000591     -0.001625
     11.08685      9.31409     10.45746         0.000653      0.000768      0.000674
      2.12311      4.05533      2.31964        -0.000037      0.000238     -0.002158
      6.72988      2.52474      5.68324         0.000596      0.001505     -0.001483
     11.11635      6.88713      6.51421        -0.003311     -0.000320     -0.000406
      7.47895     10.95846      2.98589         0.000519      0.000238     -0.001453
      9.06202      4.77527      3.89926        -0.004281     -0.000579      0.004025
      7.90884      7.71851      5.26085        -0.002413     -0.001813      0.002826
     12.53333     11.78468      7.17578         0.000633     -0.000390     -0.001164
     10.94248      9.62020      4.09234         0.001910     -0.000325     -0.001607
      5.08581      5.66539      7.23268        -0.007044      0.004304      0.002106
 -----------------------------------------------------------------------------------
    total drift:                               -0.061035     -0.007163     -0.013217
```

The levels, in eV, are:

```
on the mesh  k = 0.0000 0.0000 0.0000  highest filled 3.0779  lowest empty 5.5421
```

The gap is 5.5421 − 3.0779 = 2.4642 eV.

Step 2:

```
point 1
DAV:  14    -0.488811295038E+03   -0.14224E-05   -0.10729E-05  4144   0.111E-02
   1 F= -.48881130E+03 E0= -.48881130E+03  d E =-.824081E-16
  in kB      -1.18671    -0.94795    -0.81192    -0.03713    -0.09425    13.39543
  largest force 33.5 meV/Å
point 2
DAV:  11    -0.488814898103E+03    0.98695E-06   -0.63225E-06  3584   0.121E-02
   1 F= -.48881490E+03 E0= -.48881490E+03  d E =-.393597E-11
  in kB      -1.18995    -1.14312    -1.13644     0.00257    -0.01442    13.60048
  largest force 30.4 meV/Å
point 3
DAV:  10    -0.488815528230E+03   -0.12797E-05   -0.14199E-05  4176   0.147E-02
   1 F= -.48881553E+03 E0= -.48881553E+03  d E =-.129988E-78
  in kB      -1.07712    -1.11907    -1.18129    -0.00591     0.01828    13.61900
  largest force 24.1 meV/Å
point 4
DAV:  11    -0.488816096257E+03   -0.61661E-06   -0.10923E-05  3832   0.114E-02
   1 F= -.48881610E+03 E0= -.48881610E+03  d E =-.481884E-70
  in kB      -1.30183    -1.32091    -1.35051    -0.01070    -0.03067    13.58081
  largest force 29.5 meV/Å
point 5
DAV:  11    -0.488816132282E+03   -0.69753E-06   -0.11360E-05  4536   0.132E-02
   1 F= -.48881613E+03 E0= -.48881613E+03  d E =-.964767E-62
  in kB      -1.23979    -1.22422    -1.23222    -0.01271    -0.03389    13.53185
  largest force 20.5 meV/Å
point 6
DAV:   8    -0.488816275816E+03    0.18967E-06   -0.11451E-05  4368   0.176E-02
   1 F= -.48881628E+03 E0= -.48881628E+03  d E =-.127797E-57
  in kB      -1.05845    -0.98220    -0.98031     0.01769    -0.02098    13.59322
  largest force 17.1 meV/Å
point 7
DAV:   9    -0.488816372475E+03   -0.95391E-06   -0.97006E-06  4352   0.197E-02
   1 F= -.48881637E+03 E0= -.48881637E+03  d E =-.794714E-56
  in kB      -1.18701    -1.24353    -1.27512    -0.01739    -0.02054    13.56209
  largest force 54.7 meV/Å
point 8
DAV:   9    -0.488816755873E+03   -0.10572E-05   -0.23160E-05  5248   0.163E-02
   1 F= -.48881676E+03 E0= -.48881676E+03  d E =-.118176E-54
  in kB      -1.21200    -1.28271    -1.28891    -0.00891    -0.01899    13.56773
  largest force 14.7 meV/Å
point 9
DAV:   8    -0.488816656559E+03   -0.25307E-05   -0.90162E-06  4264   0.163E-02
   1 F= -.48881666E+03 E0= -.48881666E+03  d E =-.532124E-54
  in kB      -1.19005    -1.22650    -1.25256    -0.02332    -0.02158    13.55097
  largest force 19.9 meV/Å
```

The last point's cell, positions and forces are:

```
  volume of cell :     1204.01
      direct lattice vectors                 reciprocal lattice vectors
     9.753395253 -0.038837600 -0.000601276     0.102417376 -0.027861690 -0.001281113
     2.697128236  9.914807381 -0.008188045     0.000398876  0.100721379 -0.035552605
     1.348001010  4.383438101 12.433508518     0.000005216  0.000064982  0.080404346

 POSITION                                       TOTAL-FORCE (eV/Angst)
 -----------------------------------------------------------------------------------
      1.29187      1.65593      2.43666        -0.002121     -0.002138     -0.000324
      7.59959      2.64869      1.80652         0.001917     -0.000182      0.001838
      4.13616      3.52313      1.04887        -0.000160      0.001040      0.001084
      5.69371      5.66389      3.43701         0.003276     -0.004225     -0.001948
     10.37392      4.39593      0.38138        -0.001483      0.001419      0.004309
      2.49231      6.43518      2.51722         0.001372     -0.000329     -0.001288
      8.79125      7.47011      1.81493        -0.003315      0.000188     -0.001698
      5.45650      8.47495      1.07965        -0.000897     -0.002311     -0.002560
     11.95744      9.36422      0.24616         0.003376     -0.001530     -0.003496
      6.93070      4.85007     12.07390         0.000300      0.001739     -0.002808
      6.37817      7.59607      9.88974        -0.016559      0.010721      0.002312
      8.20191      9.77208     12.10103         0.001448      0.006455      0.002791
      3.53502      5.81206     11.23753         0.004283     -0.007587      0.007069
     11.02403     11.71799     10.78559         0.006134     -0.003027     -0.001887
      9.83078      6.66769     10.67698        -0.001546     -0.001305     -0.001737
      8.99020      9.45037      8.72017        -0.000571     -0.000730      0.000464
      8.00460      4.63834      8.70750         0.008365      0.003258      0.006414
      7.70586     12.69906      9.90936        -0.005223      0.002799     -0.017529
      1.73257      3.75050      9.02828         0.008765     -0.004451      0.010339
      4.44851      8.64790      4.88929         0.000683     -0.000209      0.000218
      5.98141     10.57277      7.37238        -0.005924      0.001589      0.003171
      2.12380      3.68640      5.03724         0.002025     -0.000391     -0.004136
      2.98157      8.70368      9.00591        -0.002052     -0.000636      0.001285
      4.83297     10.74439     11.39216         0.000335      0.000535      0.001728
      7.09691     10.19275      9.90300        -0.000035     -0.000399     -0.000091
      5.59512     13.31638     11.28935        -0.000146     -0.000271     -0.000221
      3.74936     11.26513      9.10002         0.001723     -0.001014      0.000938
      4.80885      6.02595      1.16254        -0.000391      0.000216      0.000735
      9.91982     12.05148      8.57509         0.000644     -0.000968      0.000779
      5.75197      5.14836      9.88846         0.000985      0.000323     -0.000394
      3.80806      3.25130      7.55867        -0.000497      0.000611     -0.001604
      8.94538     12.29223     12.09853         0.000115     -0.000548     -0.000206
      9.94744      3.92890      7.06677         0.000474      0.000154     -0.000874
      8.46441      7.02215      8.72954        -0.000457      0.001089      0.000794
      7.19813      5.47672      5.55822         0.001511      0.000235     -0.000819
      9.10290      4.19519     10.79752         0.000438      0.000536     -0.000396
      3.60805      6.06406      4.78765         0.000876      0.000223      0.002142
     11.97935      9.67240      6.32697        -0.000369     -0.001199     -0.000272
     10.07929      6.79336      3.79349         0.000863      0.001094     -0.000104
      2.17570      6.13168      9.24293         0.001438      0.000524     -0.001421
      6.64841      7.94386      3.23096        -0.001007     -0.000384     -0.000246
      5.64121     11.07217      4.59794         0.000281      0.000178      0.000036
      3.27085      9.07729      2.44890        -0.000358     -0.000416      0.000161
      5.19075      8.06054      7.56764        -0.001263     -0.000480     -0.001552
      9.29379     10.03846      2.09864        -0.000569      0.000596     -0.000091
      5.51588      3.26865      3.06445        -0.001066      0.000079      0.001092
      3.39288      0.98926      0.97749        -0.000310      0.000037      0.000306
      8.45482      9.46117      6.31496         0.000051      0.000005      0.000143
      9.68383      1.93032      0.36525         0.000836      0.000294     -0.001010
      8.26099      5.02795      1.58365        -0.000669     -0.000165      0.000254
      7.61461      7.28299     12.09790         0.000057      0.000214      0.000184
      9.07552      2.51194      3.91387         0.000388      0.000411     -0.000708
      4.26646      8.14924     11.30546        -0.001245     -0.000695     -0.000130
     11.01961      6.97091      0.39407        -0.000279     -0.000241      0.000688
     10.53025      9.22897     10.57557         0.000005     -0.001754      0.000301
      2.07232      4.01809      2.29589         0.000755      0.000523     -0.000052
      6.43777      2.46551      5.71675        -0.000562     -0.000223     -0.000230
     10.63771      6.87420      6.64985         0.000023      0.000462      0.000083
      7.31069     10.94639      3.02218         0.000150      0.000103      0.000143
      8.81062      4.79492      3.91991         0.001345      0.000062     -0.000817
      7.60279      7.69798      5.32650        -0.000204      0.000571      0.000299
     11.99223     11.67793      7.37081        -0.001724     -0.000553     -0.001830
     10.83277      9.56481      4.06045        -0.000313     -0.000589      0.000473
      4.75648      5.58686      7.26997        -0.003922      0.000668     -0.000097
 -----------------------------------------------------------------------------------
    total drift:                                0.002258      0.002296      0.015487
```

The levels, in eV, are:

```
on the mesh  k = 0.0000 0.0000 0.0000  highest filled 2.9956  lowest empty 5.4152
```

The gap is 5.4152 − 2.9956 = 2.4196 eV.

Step 3:

```
point 1
DAV:  14    -0.488177322630E+03    0.12738E-06   -0.57593E-06  3576   0.103E-02
   1 F= -.48817732E+03 E0= -.48817732E+03  d E =-.346667E-70
  in kB      -1.03246    -0.70533    -0.77474    -0.08552    -0.05645    16.84284
  largest force 46.4 meV/Å
point 2
DAV:  12    -0.488184455282E+03    0.30407E-05   -0.34566E-06  3240   0.106E-02
   1 F= -.48818446E+03 E0= -.48818446E+03  d E =-.134993E-56
  in kB      -1.25469    -1.38363    -1.37177     0.03306    -0.07160    17.14905
  largest force 30.9 meV/Å
point 3
DAV:  11    -0.488185738930E+03    0.22881E-05   -0.16693E-06  3024   0.791E-03
   1 F= -.48818574E+03 E0= -.48818574E+03  d E =-.204278E-52
  in kB      -1.06886    -1.11846    -1.05158     0.03533    -0.05354    17.27335
  largest force 36.1 meV/Å
point 4
DAV:  11    -0.488186408034E+03    0.23237E-05   -0.64254E-06  3760   0.125E-02
   1 F= -.48818641E+03 E0= -.48818641E+03  d E =-.186055E-51
  in kB      -1.10032    -1.04978    -1.09641     0.00949    -0.00728    17.22996
  largest force 22.0 meV/Å
point 5
DAV:   9    -0.488187118242E+03   -0.19356E-05   -0.10213E-05  3944   0.191E-02
   1 F= -.48818712E+03 E0= -.48818712E+03  d E =-.520938E-52
  in kB      -1.07944    -1.07493    -1.08355    -0.00461     0.00241    17.27114
  largest force 20.4 meV/Å
point 6
DAV:  10    -0.488187194051E+03   -0.24551E-05   -0.13830E-05  4784   0.159E-02
   1 F= -.48818719E+03 E0= -.48818719E+03  d E =-.222446E-50
  in kB      -1.21733    -1.23394    -1.25201    -0.02302    -0.02897    17.22788
  largest force 30.6 meV/Å
point 7
DAV:  11    -0.488187410287E+03   -0.29838E-06   -0.69311E-06  3552   0.120E-02
   1 F= -.48818741E+03 E0= -.48818741E+03  d E =-.113039E-48
  in kB      -1.20132    -1.19996    -1.24128    -0.00792    -0.04084    17.18906
  largest force 19.7 meV/Å
point 8
DAV:   8    -0.488187346813E+03    0.16523E-05   -0.11355E-05  4608   0.170E-02
   1 F= -.48818735E+03 E0= -.48818735E+03  d E =-.173056E-49
  in kB      -1.02539    -1.01164    -1.02549    -0.00427    -0.01090    17.24116
  largest force 20.8 meV/Å
point 9
DAV:   9    -0.488188039202E+03   -0.13487E-05   -0.98483E-06  4336   0.163E-02
   1 F= -.48818804E+03 E0= -.48818804E+03  d E =-.390006E-50
  in kB      -1.13814    -1.19624    -1.24240    -0.03332     0.00298    17.23073
  largest force 14.5 meV/Å
```

The last point's cell, positions and forces are:

```
  volume of cell :     1219.60
      direct lattice vectors                 reciprocal lattice vectors
     9.824267021 -0.089547133 -0.000633009     0.101538471 -0.027489467  0.004189115
     2.665602109  9.847744784  0.011481434     0.000921407  0.101337887 -0.035340132
     0.667076285  4.381082389 12.580153547     0.000004268 -0.000093871  0.079522750

 POSITION                                       TOTAL-FORCE (eV/Angst)
 -----------------------------------------------------------------------------------
      1.25949      1.65498      2.42471         0.002359     -0.003760     -0.000187
      7.58706      2.59582      1.81824         0.000520     -0.003966     -0.008145
      4.09247      3.47913      1.03929        -0.003499     -0.000695      0.005526
      5.51482      5.61442      3.47802        -0.006500      0.002282      0.003343
     10.34487      4.33843      0.41298         0.001471      0.001676      0.002467
      2.33881      6.38705      2.57133        -0.004215     -0.003996     -0.005577
      8.70424      7.42212      1.91137         0.003574     -0.000957      0.001246
      5.42232      8.41783      1.07588        -0.010961     -0.000290      0.003558
     12.03167      9.25606      0.23418         0.009823     -0.006780      0.002100
      6.33098      4.83357     12.20937        -0.002847      0.000030      0.001877
      5.80005      7.53306     10.04727        -0.005558      0.005140     -0.007252
      7.41338      9.72657     12.35817        -0.004372     -0.001223     -0.002551
      3.01829      5.75875     11.27889         0.011128     -0.003350     -0.008672
     10.32614     11.62047     11.02740        -0.005737      0.001531      0.007611
      9.33080      6.57145     10.80885        -0.002564      0.001986      0.005038
      8.42824      9.28614      8.95184        -0.003046     -0.001363      0.000077
      7.62597      4.50193      8.83950         0.006255      0.001343     -0.009652
      7.09516     12.61584     10.06526        -0.001483     -0.003172      0.003579
      1.33382      3.73308      9.02513         0.003017     -0.008824      0.007083
      4.16705      8.60068      4.97716         0.001773      0.004907      0.002127
      5.58474     10.51283      7.46820        -0.003011      0.000595     -0.000151
      1.78270      3.69356      5.08375        -0.003053      0.000667     -0.000105
      2.44887      8.64715      9.09091        -0.007289      0.000594      0.006434
      4.12969     10.68797     11.53176         0.000145     -0.000318      0.003336
      6.54783     10.12755     10.07319        -0.000335      0.001805      0.001424
      4.92830     13.24233     11.43331         0.001730      0.000856     -0.000256
      3.35235     11.17166      9.12603         0.004965      0.000150      0.001428
      4.77155      5.98018      1.16317         0.000403      0.000392      0.000635
      9.43889     11.97833      8.70646         0.001505      0.000962      0.000504
      5.15332      5.10447     10.03332         0.001847     -0.000270     -0.001645
      3.38992      3.28330      7.61952         0.000133      0.001995     -0.000482
      8.27276     12.21935     12.28163        -0.000461      0.000077      0.000559
      9.55154      3.84798      7.18045         0.002679     -0.000439     -0.000496
      7.90738      6.90067      8.89842         0.000008     -0.002257      0.000055
      6.99645      5.43819      5.57400         0.002320     -0.000526     -0.002352
      8.48864      4.13367     11.00204        -0.000093      0.001575     -0.000770
      3.46429      5.99246      4.78436         0.000292     -0.000197      0.001704
     11.59522      9.59866      6.39537         0.001260     -0.000054      0.000747
     10.01180      6.70392      3.86979         0.000104     -0.000435      0.001024
      1.55737      6.10681      9.38964        -0.000368     -0.000450      0.000746
      6.52064      7.90302      3.26503        -0.001483      0.000874     -0.000276
      5.43336     11.02060      4.63299         0.000077      0.000868      0.000202
      3.16744      9.01811      2.47440         0.002414     -0.000614      0.000324
      4.70115      8.00038      7.67853        -0.001055     -0.002947     -0.001379
      9.17230      9.95240      2.17462        -0.000597      0.000063     -0.000843
      5.46511      3.22609      3.06610         0.000367     -0.000332      0.000261
      3.35692      0.97476      0.97484         0.000699      0.000707     -0.000255
      8.04023      9.38341      6.54762         0.000288      0.001872     -0.000674
      9.67961      1.88124      0.41454         0.003264      0.001108     -0.000240
      8.24460      4.98674      1.59091         0.000132      0.000832     -0.000225
      6.95895      7.24125     12.26392        -0.000831     -0.000211     -0.000616
      9.01978      2.51064      3.95636         0.004895     -0.000737     -0.000636
      3.66690      8.09363     11.41547         0.001079     -0.002952     -0.000774
     11.06240      6.86376      0.41643         0.000875      0.001581     -0.000379
     10.04397      9.14097     10.68205         0.000441     -0.000494      0.000243
      2.00729      3.98945      2.28964         0.000506      0.001675      0.000804
      6.29866      2.34561      5.72313         0.003078      0.000830      0.000028
     10.10180      6.83736      6.79989         0.002064      0.000513     -0.001124
      4.46679      1.05135      3.06323         0.000873      0.000408     -0.000483
      8.68509      4.77477      3.95955         0.001589      0.001101      0.000337
      7.26545      7.69062      5.41035         0.000958      0.001148     -0.001999
     11.49047     11.52696      7.63460        -0.004257      0.001045     -0.006009
     10.82767      9.49494      4.00792        -0.001879      0.003767     -0.001906
      4.61975      5.49375      7.25132        -0.005416      0.004655     -0.000314
 -----------------------------------------------------------------------------------
    total drift:                               -0.047991     -0.022936     -0.021740
```

The levels, in eV, are:

```
on the mesh  k = 0.5000 0.5000 0.0000  highest filled 2.8709  lowest empty 5.8311
on the mesh  k = 0.0000 0.0000 0.0000  highest filled 2.8642  lowest empty 5.2122
```

The gap is 5.2122 − 2.8709 = 2.3413 eV.

Step 4:

```
point 1
DAV:  14    -0.487263768542E+03    0.18306E-05   -0.65341E-06  3520   0.109E-02
   1 F= -.48726377E+03 E0= -.48726377E+03  d E =-.125165E-12
  in kB       0.56387     0.02711     6.20188    -0.62235     0.87007    28.14620
  largest force 230.1 meV/Å
point 2
DAV:  16    -0.487423454955E+03    0.14405E-05   -0.11920E-06  3008   0.637E-03
   1 F= -.48742345E+03 E0= -.48742345E+03  d E =-.404163E-77
  in kB       0.86284    -1.09186    -0.16801    -0.73473     0.33586    20.36500
  largest force 61.6 meV/Å
point 3
DAV:  14    -0.487436550752E+03   -0.30032E-05   -0.50971E-06  3320   0.145E-02
   1 F= -.48743655E+03 E0= -.48743655E+03  d E =-.162970E-54
  in kB      -0.43934    -1.37385    -2.20643    -0.25260    -0.17892    17.90759
  largest force 157.1 meV/Å
point 4
DAV:  12    -0.487447259891E+03   -0.41553E-06   -0.67359E-06  3744   0.110E-02
   1 F= -.48744726E+03 E0= -.48744726E+03  d E =-.777191E-59
  in kB      -2.25816    -1.48183    -2.65743     0.28849    -0.41230    18.14896
  largest force 107.5 meV/Å
point 5
DAV:  14    -0.487449649649E+03    0.11786E-05   -0.10505E-05  4096   0.140E-02
   1 F= -.48744965E+03 E0= -.48744965E+03  d E =-.956738E-66
  in kB      -1.11727    -1.02968    -0.29377     0.10611     0.07059    18.36945
  largest force 116.2 meV/Å
point 6
DAV:  12    -0.487462882213E+03   -0.34604E-06   -0.17538E-05  4584   0.209E-02
   1 F= -.48746288E+03 E0= -.48746288E+03  d E =-.413078E-66
  in kB      -0.78386    -0.93677    -0.89703     0.04233     0.02519    17.79460
  largest force 128.3 meV/Å
point 7
DAV:  13    -0.487452538021E+03   -0.19564E-05   -0.25430E-05  5152   0.187E-02
   1 F= -.48745254E+03 E0= -.48745254E+03  d E =-.370262E-77
  in kB       0.38327    -0.94635    -1.06471    -0.16904    -0.16111    16.45776
  largest force 199.7 meV/Å
point 8
DAV:  12    -0.487474695150E+03    0.53595E-06   -0.20070E-05  4472   0.258E-02
   1 F= -.48747470E+03 E0= -.48747470E+03  d E =-.178699E-74
  in kB      -1.32305    -1.33901    -1.28459     0.05701    -0.14189    17.72380
  largest force 58.7 meV/Å
point 9
DAV:  12    -0.487482992640E+03    0.44989E-06   -0.45172E-06  3744   0.128E-02
   1 F= -.48748299E+03 E0= -.48748299E+03  d E =-.189309E-12
  in kB      -0.87267    -1.26433    -1.07592    -0.04265    -0.10934    17.12969
  largest force 87.6 meV/Å
point 10
DAV:  12    -0.487500447336E+03    0.84222E-06   -0.44998E-06  3576   0.151E-02
   1 F= -.48750045E+03 E0= -.48750045E+03  d E =-.513787E-23
  in kB      -0.43809    -1.02394    -0.97293    -0.05934    -0.19963    16.64964
  largest force 133.4 meV/Å
point 11
DAV:  14    -0.487528210977E+03    0.10875E-05   -0.13010E-05  4624   0.144E-02
   1 F= -.48752821E+03 E0= -.48752821E+03  d E =-.227190E-16
  in kB      -0.11036    -0.53814    -0.84258    -0.08399    -0.22594    16.09063
  largest force 179.4 meV/Å
point 12
DAV:  13    -0.487553314388E+03    0.17483E-05   -0.11951E-05  4144   0.179E-02
   1 F= -.48755331E+03 E0= -.48755331E+03  d E =-.812056E-21
  in kB      -0.21830    -0.43602    -0.80064    -0.02854    -0.22183    15.64689
  largest force 211.0 meV/Å
point 13
DAV:  12    -0.487576640127E+03    0.12392E-05   -0.84689E-06  3672   0.114E-02
   1 F= -.48757664E+03 E0= -.48757664E+03  d E =-.558390E-24
  in kB      -0.44373    -0.19352    -1.33169     0.27284    -0.33949    15.44538
  largest force 188.0 meV/Å
point 14
DAV:  12    -0.487565416180E+03    0.28842E-05   -0.15150E-05  3752   0.162E-02
   1 F= -.48756542E+03 E0= -.48756542E+03  d E =-.616390E-33
  in kB      -2.14428    -1.75363    -1.45227     0.48697     0.25490    15.42121
  largest force 317.7 meV/Å
point 15
DAV:  12    -0.487613293884E+03    0.19837E-05   -0.48504E-06  3496   0.117E-02
   1 F= -.48761329E+03 E0= -.48761329E+03  d E =-.613485E-25
  in kB      -0.95117    -1.01230    -1.15860     0.08467    -0.32104    15.11551
  largest force 95.3 meV/Å
point 16
DAV:  12    -0.487635495230E+03   -0.99504E-06   -0.42546E-06  3368   0.101E-02
   1 F= -.48763550E+03 E0= -.48763550E+03  d E =-.775807E-29
  in kB      -1.18069    -1.24015    -1.22749     0.16294    -0.17221    15.24631
  largest force 88.1 meV/Å
point 17
DAV:  12    -0.487653833569E+03    0.72054E-07   -0.28703E-06  3216   0.741E-03
   1 F= -.48765383E+03 E0= -.48765383E+03  d E =-.543656E-37
  in kB      -1.20712    -1.38727    -1.28509     0.04137    -0.13098    15.15665
  largest force 57.9 meV/Å
point 18
DAV:  12    -0.487655006393E+03    0.22621E-05   -0.59592E-06  3824   0.120E-02
   1 F= -.48765501E+03 E0= -.48765501E+03  d E =-.282992E-45
  in kB      -1.08097    -1.72133    -1.47944    -0.18421     0.11696    14.43167
  largest force 195.6 meV/Å
point 19
DAV:  14    -0.487653833691E+03   -0.22767E-05   -0.15527E-05  4584   0.117E-02
   1 F= -.48765383E+03 E0= -.48765383E+03  d E =-.436114E-52
  in kB      -1.09972    -1.27981    -1.16906     0.04888    -0.13889    15.15952
  largest force 60.4 meV/Å
```

The last point's cell, positions and forces are:

```
  volume of cell :     1245.08
      direct lattice vectors                 reciprocal lattice vectors
     9.979712100 -0.151512500 -0.000791400     0.099792018 -0.027139075  0.009503982
     2.644024100  9.731954900  0.027752000     0.001552360  0.102432121 -0.034925858
    -0.031945600  4.357865900 12.779524400     0.000002809 -0.000224122  0.078326607

 POSITION                                       TOTAL-FORCE (eV/Angst)
 -----------------------------------------------------------------------------------
      1.02369      1.64824      2.51353        -0.013826      0.009120      0.012796
      7.71564      2.44087      1.75315         0.004475     -0.013283     -0.000656
      4.19779      3.37616      0.98471        -0.016186      0.011211     -0.015366
      5.51766      5.42451      3.47532         0.013061      0.018598      0.002853
     10.49416      4.24048      0.43653         0.004540     -0.010114     -0.001428
      2.30498      6.30037      2.61966         0.009419      0.009618     -0.013543
      8.80660      7.34062      1.96844         0.034771     -0.008600     -0.003235
      5.43471      8.32441      1.10661        -0.009718      0.014492      0.027910
     11.88348      9.11545      0.46864        -0.040630     -0.000694      0.007037
      5.79455      4.75158     12.41738         0.004538     -0.003888     -0.008267
      5.25384      7.42805     10.24163         0.003233     -0.001897      0.000591
      6.82502      9.62274     12.57233         0.005265     -0.008345     -0.000951
      2.40726      5.68170     11.46965        -0.005318      0.013734      0.010908
      9.73671     11.44279     11.25003        -0.011126     -0.001127     -0.008964
      8.85578      6.44815     10.93335        -0.015894      0.006926      0.009467
      7.90632      9.18407      9.13786         0.000053      0.009160      0.003797
      7.16361      4.38603      8.99721        -0.004784      0.007278     -0.004293
      6.38853     12.48077     10.41832         0.025943     -0.004954      0.007324
      0.67810      3.68505      9.18714        -0.004569     -0.012913      0.020644
      3.84195      8.44382      5.13860        -0.017692      0.000979     -0.002636
      5.13441     10.42193      7.64994         0.010259     -0.006778     -0.007157
      1.56624      3.78414      5.07593        -0.010817      0.003148     -0.000621
      1.86072      8.52789      9.25425        -0.001977      0.003472      0.011853
      3.47605     10.58700     11.78238        -0.009457     -0.006139     -0.002372
      5.99282      9.99645     10.26491        -0.004881      0.004509      0.002301
      4.30394     13.09827     11.65226         0.019902     -0.002113     -0.009474
      2.84198     10.99181      9.29583         0.031196     -0.003448      0.009778
      4.88908      5.85101      1.19812         0.011981     -0.003876      0.004388
      8.86395     11.78175      8.86817         0.020325     -0.009631     -0.010020
      4.57757      5.01960     10.24140         0.003236     -0.007278     -0.001696
      2.69989      3.31532      7.74885        -0.012339      0.006532      0.003988
      7.70370     12.03777     12.47653         0.011913     -0.003980     -0.010917
      8.99643      3.70630      7.40714        -0.009626     -0.000476     -0.009529
      7.35919      6.78676      9.04717         0.000932      0.005814      0.000234
      6.98542      5.45763      5.40042         0.010144     -0.000287     -0.020022
      8.00259      4.01976     11.13189         0.023352     -0.007935      0.003567
      3.53808      5.80698      4.77772         0.012440     -0.004521      0.005555
     11.15122      9.46641      6.54610         0.003642      0.007092     -0.013569
     10.20717      6.52375      3.98997         0.004897     -0.007213     -0.001108
      0.92608      6.04710      9.53120         0.005761      0.000810     -0.001285
      6.73757      8.04733      3.15976         0.023790      0.002887     -0.026110
      4.98888     10.90442      4.81009        -0.003871     -0.001162      0.010914
      3.19116      8.84910      2.53891        -0.002622      0.002001     -0.006650
      4.15704      7.93656      7.83020         0.004021     -0.000055      0.002846
      9.78371      9.67366      1.82534        -0.049437      0.032472     -0.012491
      5.53629      2.94826      3.07925        -0.001279     -0.012266     -0.005251
      3.53654      0.93762      0.97590         0.028268     -0.013722      0.008582
      7.56739      9.34496      6.72130        -0.004905     -0.007176     -0.007913
      9.89337      1.81179      0.37120         0.009137     -0.010578      0.001366
      8.37012      4.88340      1.60328        -0.001606     -0.002091     -0.000190
      6.40635      7.15930     12.44037         0.003095      0.000926     -0.000741
      9.10859      2.45927      3.96350        -0.024926      0.006053      0.015447
      3.09709      7.99133     11.57128         0.004689     -0.001408      0.002547
     11.24096      6.64924      0.41742         0.011250     -0.011271     -0.003372
      9.55733      8.97934     10.84227         0.001648     -0.001919     -0.000600
      2.04922      3.89285      2.28391         0.003304     -0.010360      0.006908
      6.44621      2.27695      5.78115        -0.004220     -0.000659      0.008934
      9.55236      6.70695      6.93720         0.001636      0.000960     -0.003039
      3.88744      1.38844      3.21000         0.001156      0.011776     -0.030213
      8.65242      4.72763      3.94724        -0.013005      0.010341      0.009183
      7.04271      7.73818      5.35196         0.003198      0.009470      0.005339
     10.96204     11.25710      8.13833        -0.047530      0.008180     -0.012506
     10.84520      9.34703      4.06522         0.004905     -0.013499      0.027010
      3.84349      5.50307      7.53844        -0.033135     -0.001900      0.012121
 -----------------------------------------------------------------------------------
    total drift:                               -0.007757     -0.018120      0.042457
```

The levels, in eV, are:

```
on the mesh  k = 0.5000 0.5000 0.5000  highest filled 2.4344  lowest empty 5.5402
on the mesh  k = 0.0000 0.0000 0.0000  highest filled 2.4303  lowest empty 4.9973
```

The gap is 4.9973 − 2.4344 = 2.5629 eV.

The table follows the longest of each kind of bond that the unstrained crystal has, which are the contacts within 1.2 times an atom's nearest distance and under 1 Å longer than the sum of the covalent radii, or else under 1.1 times that sum, counting only a cation's distances to anions. Together, the steps are:

| strain (%) | stress (GPa) | energy (meV/atom) | volume (Å³/atom) | space group | gap on the mesh (eV) | longest Ag–Cl (Å) | longest Cu–Cl (Å) | longest K–Cl (Å) | longest Li–Cl (Å) | longest Na–Cl (Å) |
| --- | --- | --- | --- | --- | --- | --- | --- | --- | --- | --- |
| 0.00 | -0.003 | 0.00 | 18.598 | P1 | 2.497 | 2.967 | 2.605 | 3.068 | 2.967 | 3.003 |
| 5.32 | 0.765 | 2.43 | 18.664 | P1 | 2.464 | 3.035 | 3.149 | 3.173 | 3.214 | 3.392 |
| 10.70 | 1.355 | 9.06 | 18.813 | P1 | 2.420 | 3.294 | 3.312 | 3.407 | 3.357 | 3.946 |
| 16.27 | 1.723 | 18.88 | 19.056 | P1 | 2.341 | 3.785 | 3.437 | 3.885 | 3.525 | 4.225 |
| 22.13 | 1.516 | 27.23 | 19.454 | P1 | 2.563 | 4.219 | 3.829 | 4.636 | 3.757 | 4.522 |

At step 4 the atoms were still moving when the relaxation stopped, with a force of 60 meV/Å, so that row is no relaxed state. In the relaxed steps the other five stresses stay within 0.005 GPa of the unstrained cell's. The first step's rise in stress over its strain is 14.4 GPa, where the elastic tensor, calculated separately, gives 15.6 for a very small one. The work of a step is the mean of stress times volume at its two ends, times its logarithmic strain, summed over the components. Up to step 3 that comes to 18.6 meV per atom, against a rise in energy of 18.9.

The stress was at its highest in the last relaxed step, and the next step did not settle, so that stress, 1.72 GPa at a strain of 16.3%, is only a lower bound on this path's strength. By the last relaxed step a new bond has formed, Li–Cl, from 3.04 Å at rest to 2.57, so the structure is rearranging and not only stretching. A contact that was no bond at rest counts as a new one once it comes from beyond 1.25 to within 1.15 times its atom's nearest distance at rest, or from beyond 1.5 to within 1.2, if it is then under 1 Å longer than the sum of the covalent radii.

### All the loads

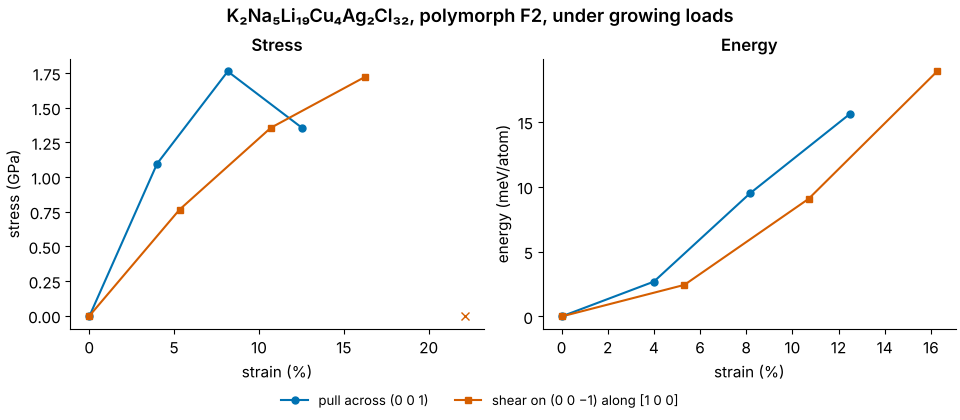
The stress (left) and the energy (right) of polymorph F2 along each load, with the other strains and the atoms relaxed at every step. A curve's peak, which lies near its highest point, is its ideal strength. A curve that ends without a peak gives only a lower bound on its strength. A cross at zero stress marks the strain of a further step, which isn't drawn since its atoms didn't settle.

In the pull across (0 0 1), step 3 stopped short of the limits, with a force of 30 meV/Å. In the shear on (0 0 −1) along [1 0 0], the atoms were still moving when the last step stopped, with a force of 60 meV/Å. By then one Li–Cl contact had come from 3.04 Å at rest to a bond's 2.42, so the structure may have been changing into another. These strengths are for a perfect crystal at 0 K, with its symmetry kept, and along these loads alone. The weakest direction may be another, and vibrations and flaws would lower them all. Their ranges come from the steps' size alone, and leave out the k-mesh and the functional's error.
